# Simulated properties of CrGaPRu3O9, polymorph S32

The nominal charges in CrGaPRu3O9 are Cr +3, Ga +3, P +3, Ru +3 and O -2. A structure search gave the polymorphs and their orderings their names. “The learned potential” is the interatomic potential of that search. Our DFT code, like VASP, is a plane-wave DFT code. r²SCAN+EpsX is a hybrid whose share of exact exchange is set by the crystal's calculated ε∞. These logs supplement a report on the compound, whose other calculations supply the inputs that aren't derived here.

S32, an ordered state, as relaxed in r²SCAN+rVV10 with no U, in fractional coordinates:
P-1; a 5.717, b 6.996, c 8.824, α 101.8, β 99.7, γ 114.0
Cr 2i 0.744 0.001 0.495
Ga 2i 0.733 0.481 0.480
P 2i 0.005 0.053 0.193
Ru 2i 0.936 0.496 0.170
Ru 2i 0.596 0.486 0.835
Ru 2i 0.645 0.989 0.860
O 2i 0.961 0.992 0.349
O 2i 0.457 0.001 0.357
O 2i 0.562 0.666 0.430
O 2i 0.118 0.324 0.259
O 2i 0.594 0.342 0.237
O 2i 0.066 0.661 0.431
O 2i 0.719 0.996 0.092
O 2i 0.211 0.681 0.075
O 2i 0.273 0.364 0.918
Cr has 6 O at 1.88–2.06 Å; Ga has 6 O at 1.97–2.23 Å; P has 3 O at 1.55–1.67 Å; Ru has 5 or 6 O at 1.92–2.23 Å; P–Ru contacts of 2.24 Å; Ru–Ru contacts of 2.63 Å.
By those neighbours, the Cr polyhedra share edges with one another and form chains; the Ga polyhedra share edges with one another and form chains; no two P share an anion; the Ru polyhedra share corners and edges with one another and form sheets. All the bonds between cations and anions together form a three-dimensional network.

A calculation below may use another cell or other axes, or relax the structure again.

## Magnetism of CrGaPRu3O9, polymorph S32

These runs look for the magnetic ground state. They fix a Hubbard U, try several fillings of the open shells, and go on to compare spin orders where there are any to compare.

Starting structure, polymorph S32, as r²SCAN+rVV10 relaxed it
atoms  volume (Å³ an atom)
30     10.093

Our DFT code, linear response in r²SCAN+U, polymorph S32, in a first state, with U in = Cr 4.0 eV, Ru 4.0 eV, cell repeated 2×1×1
Crystal: 60 atoms, lattice volume = 605.610 Å³
Cr (atom 20 and its equivalents): n₀ = 4.2082, χ₀ = -0.2003 eV⁻¹, χ = -0.1154 eV⁻¹, U = 3.669 eV
Ru (atom 24 and its equivalents): n₀ = 6.4214, χ₀ = -0.2997 eV⁻¹, χ = -0.1366 eV⁻¹, U = 3.974 eV
Ru (atom 26 and its equivalents): n₀ = 5.9975, χ₀ = -0.2368 eV⁻¹, χ = -0.1437 eV⁻¹, U = 2.700 eV
Ru (atom 28 and its equivalents): n₀ = 6.6004, χ₀ = -0.2855 eV⁻¹, χ = -0.1339 eV⁻¹, U = 3.961 eV

Our DFT code, linear response in r²SCAN+U, polymorph S32, in the lowest state of the search below, with U in = Cr 3.67 eV, Ru 3.54 eV, cell repeated 2×1×1
Crystal: 60 atoms, lattice volume = 605.610 Å³
Cr (atom 20 and its equivalents): n₀ = 4.2115, χ₀ = -0.2029 eV⁻¹, χ = -0.1163 eV⁻¹, U = 3.668 eV
Ru (atom 24 and its equivalents): n₀ = 6.3909, χ₀ = -0.2987 eV⁻¹, χ = -0.1393 eV⁻¹, U = 3.825 eV
Ru (atom 26 and its equivalents): n₀ = 6.5179, χ₀ = -0.3147 eV⁻¹, χ = -0.1463 eV⁻¹, U = 3.651 eV
Ru (atom 28 and its equivalents): n₀ = 6.5989, χ₀ = -0.2916 eV⁻¹, χ = -0.1370 eV⁻¹, U = 3.869 eV



Occupation-matrix control in r²SCAN+U, polymorph S32, Cr with 3 electrons: 12 of 12 starts converged (the shell has 10 high-spin fillings), and the lowest 10 are listed
start                  above lowest (eV an ion)  gap (eV)  moments (μB)
↑ xz yz xy, ↓ none     0.0000                    1.69      Cr +2.37,+2.37 Ru |m| 0.56 to 0.80
↑ z2 xz yz, ↓ none     0.0000                    1.69      Cr +2.37,+2.37 Ru |m| 0.56 to 0.80
↑ xz yz x2-y2, ↓ none  0.0000                    1.69      Cr +2.37,+2.37 Ru |m| 0.56 to 0.80
↑ xz x2-y2 xy, ↓ none  0.0000                    1.69      Cr +2.37,+2.37 Ru |m| 0.56 to 0.80
↑ yz x2-y2 xy, ↓ none  0.0000                    1.69      Cr +2.37,+2.37 Ru |m| 0.56 to 0.80
↑ z2 xz x2-y2, ↓ none  0.0000                    1.69      Cr +2.37,+2.37 Ru |m| 0.56 to 0.80
↑ xz yz, ↓ xz          1.1797                    1.70      Cr +0.81,+0.81 Ru |m| 0.55 to 0.79
↑ xz yz, ↓ yz          1.1895                    1.65      Cr +0.81,+0.81 Ru |m| 0.55 to 0.79
↑ z2 yz xy, ↓ none     1.8868                    0.59      Cr +2.35,+2.35 Ru |m| 0.56 to 0.80
↑ z2 yz x2-y2, ↓ none  1.8868                    0.58      Cr +2.35,+2.35 Ru |m| 0.56 to 0.80

Occupation-matrix control in r²SCAN+U, polymorph S32, Ru with 5 electrons: 5 of 5 starts converged (the shell has 1 high-spin filling), and the lowest 5 are listed
start                        above lowest (eV an ion)  gap (eV)  moments (μB)
↑ z2 xz yz x2-y2 xy, ↓ none  0.0000                    1.69      Cr +2.37,+2.37 Ru |m| 0.56 to 0.80
↑ z2 xz yz xy, ↓ yz          0.0000                    1.68      Cr +2.37,+2.37 Ru |m| 0.56 to 0.80
↑ xz yz xy, ↓ yz xy          0.0000                    1.69      Cr +2.37,+2.37 Ru |m| 0.56 to 0.80
↑ z2 xz yz xy, ↓ xy          0.0108                    1.70      Cr +2.37,+2.37 Ru |m| 0.59 to 0.78
↑ xz yz xy, ↓ xz xy          0.0108                    1.70      Cr +2.37,+2.37 Ru |m| 0.59 to 0.78

U-ramping in r²SCAN+U, polymorph S32
share of U  E (eV)        gap (eV)
0           -61442.56338  0.216
0.1         -61440.56921  0.334
0.2         -61438.60035  0.451
0.4         -61434.72552  0.65
0.6         -61430.92614  0.816
0.8         -61427.19165  0.93
1           -61423.51694  1.016

The routes to the ground state at that U, polymorph S32. Each is named for its start, which the run is free to leave. The fillings tried have the nominal charge's count of electrons, or one within an electron of it. Where none of them beat the state that the search began with, an element's lowest filling is that state's
route                          E (eV)        gap (eV)  moments (μB)
lowest of all                  -61424.13593  1.949     Cr +2.37,+2.37 Ru -0.51,-0.51,+0.55,+0.55,+0.64,+0.64
each element's lowest filling  -61423.62116  1.686     Cr +2.37,+2.37 Ru +0.56,+0.56,+0.80,+0.80,+0.66,+0.66
Our code's search              -61424.13593  1.949     Cr +2.37,+2.37 Ru -0.51,-0.51,+0.55,+0.55,+0.64,+0.64
U-ramping                      -61423.51694  1.016     Cr +2.37,+2.37 Ru +0.01,+0.01,+0.00,+0.00,+0.64,+0.64

Unlike fillings after relaxation of the cell and atoms in r²SCAN+U+D4, polymorph S32. The spin orders are calculated on filling 2
state      atoms  volume (Å³ an atom)  space group  E (eV)        gap (eV)  moments (μB)
filling 1  30     10.407               P-1          -61428.42534  2.302     Cr +2.39,+2.39 Ru +0.65,+0.65,+0.73,+0.73,+0.65,+0.65
filling 2  30     10.404               P-1          -61428.43694  2.279     Cr +2.39,+2.39 Ru +0.69,+0.69,+0.65,+0.65,+0.65,+0.65
filling 3  30     10.374               P-1          -61426.11921  2.252     Cr +0.81,+0.81 Ru -0.61,-0.61,+0.63,+0.63,+0.63,+0.63

The same in HSE06+D4, polymorph S32
state      E (eV)        gap (eV)  moments (μB)
filling 2  -61331.09439  1.487     Cr +2.38,+2.38 Ru +0.68,+0.68,+0.63,+0.63,+0.62,+0.62
filling 3  -61329.26925  1.671     Cr +0.82,+0.82 Ru -0.55,-0.55,+0.57,+0.57,+0.59,+0.59

The primitive cell to which the supercells and wavevectors below refer, and its spins, polymorph S32
a =   5.9361   0.0338   0.0132  (Å; length 5.936)
b =  -2.9209   6.3491   0.0179  (Å; length 6.989)
c =  -1.5550  -2.5878   8.2468  (Å; length 8.782)
element  fractional position   moment (μB)
Cr       0.7439 0.0018 0.4950  +2.39
Cr       0.2565 0.9984 0.5044  +2.39
Ru       0.9158 0.4969 0.1670  +0.69
Ru       0.0846 0.5033 0.8324  +0.69
Ru       0.5738 0.4799 0.8328  +0.65
Ru       0.4266 0.5202 0.1666  +0.65
Ru       0.6425 0.9906 0.8566  +0.65
Ru       0.3579 0.0096 0.1428  +0.65

Collinear spin orders in r²SCAN+U, polymorph S32: the lowest 14 of 50, each against parallel spins in its own supercell (rows of the matrix on the primitive cell)
supercell    spins             above parallel (meV a primitive cell)  gap (eV)
100/010/001  uudduudd          -151.963                               2.17
100/020/001  duududduudduduud  -150.887                               2.25
100/020/001  dduduuuudddduuuu  -150.290                               2.10
100/010/001  uuuudddd          -150.074                               2.07
100/010/001  uuuddddd          -149.432                               2.12
100/020/001  uduuududduuddddu  -146.585                               2.15
100/010/002  dduuuuuuuudddddd  -145.371                               2.33
100/010/001  uuuuuudd          -144.185                               2.14
100/010/001  uudddddd          -137.799                               2.20
101/011/002  ududduduudduudud  -128.524                               2.44
100/020/001  duduudduududdudd  -122.599                               2.19
101/011/002  duududduudduduud  -106.826                               2.28
101/010/002  dddduuuuuuuudddd  -105.971                               2.24
110/020/001  duududduudduduud  -105.769                               2.30

The order that is called the lowest from here on, polymorph S32
uudduudd in 100/010/001

Orders of polymorph S32 that are left out of that ranking and of the fit
supercell    spins             above parallel (meV a primitive cell)  why
101/010/002  dduududduudduduu  -34.935                                A shell's filling changed, in it or in its cell's parallel start.
101/010/002  dduuuudddddddduu  -162.270                               A shell's filling changed, in it or in its cell's parallel start.
101/010/002  dddddduuuudduudd  -166.275                               A shell's filling changed, in it or in its cell's parallel start.
110/020/001  udduudduduudduud  -83.368                                A shell's filling changed, in it or in its cell's parallel start.
110/020/001  uuuuuudddddddduu  -152.185                               A shell's filling changed, in it or in its cell's parallel start.
110/020/001  duuuudduudduduud  -137.532                               A shell's filling changed, in it or in its cell's parallel start.
101/011/002  duudduududududdu  -31.713                                A shell's filling changed, in it or in its cell's parallel start.
110/020/001  duduudduudduduud  -170.806                               A shell's filling changed, in it or in its cell's parallel start.

Our DFT code, HSE06, polymorph S32, the lowest order, run in supercell 100/020/001
Crystal: 60 atoms, lattice volume = 624.256 Å³
Magnetization: 8.0000 μB (272.0000 up, 264.0000 down)
Absolute magnetization: 24.0207 μB (∫|ρ↑−ρ↓|, with the PAW one-centre terms)
E sigma→0 (E₀):  -122646.261825 eV

Our DFT code, HSE06, polymorph S32, a rival (duududduudduduud in 100/020/001), run in supercell 100/020/001
Crystal: 60 atoms, lattice volume = 624.256 Å³
Magnetization: 0.0000 μB (268.0000 up, 268.0000 down)
Absolute magnetization: 23.9659 μB (∫|ρ↑−ρ↓|, with the PAW one-centre terms)
E sigma→0 (E₀):  -122646.265556 eV

That rival above the lowest order, polymorph S32. It is the closest among the orders that fit one supercell with the lowest, kept their moments before the hybrid and differ from it in the fitted pairs' alignments. The hybrid's difference is rounded to a hundredth of a meV
functional  meV a primitive cell
r²SCAN+U    1.076
HSE06       -1.870

Classical Monte Carlo on the fitted couplings, without anisotropy, polymorph S32. Those that aren't determined keep the damped fit's own values. The order parameter m is the root of the spins' share in their strongest wavevector, and the other columns are the largest cell's. χ is from the net moment's mean square with nothing subtracted, so in a cell with a net moment it grows with the cell
T (K)  m, 512 spins  m, 1152 spins  m, 3840 spins  C (k_B a spin)  χ (μB/T a spin)  net moment / saturation  wavevector
7.28   0.851         0.844          0.836          1.13            0.00661          0.006                    0 0.5 0
9.66   0.805         0.793          0.779          1.21            0.0063           0.007                    0 0.5 0
11.9   0.760         0.746          0.737          1.16            0.00722          0.008                    0 0.5 0
15.8   0.680         0.658          0.634          0.94            0.0063           0.009                    0 0.5 0
20     0.574         0.541          0.535          1.02            0.00696          0.011                    0 0.5 0
26     0.346         0.272          0.183          0.92            0.00821          0.013                    0 0.5 0
34.5   0.265         0.193          0.118          0.67            0.00708          0.014                    0 0.375 0
45.8   0.243         0.172          0.102          0.66            0.00566          0.015                    0.1 0.5 0
56.6   0.231         0.163          0.096          0.56            0.00482          0.015                    0 0.375 0

Peaks in that Monte Carlo, polymorph S32
spins  peak of m's variance (K)  maximum of smoothed C (K)  its height (k_B a spin)
512    25.43                     14.8                       1.16
1152   23.85                     22.6                       1.20
3840   23.62                     6.78                       1.19
peak of m's variance for 8 sets of couplings drawn from the fit's errors, each cooled through half as many temperatures, 512 spins (K): 28.4, 55.0, 61.76, 40.56, 43.6, 36.29, 49.17, 34.54
their standard deviation (K): 11.13
m at the lowest temperature (2 K), from the smallest cell to the largest: 0.959, 0.957, 0.953
the largest cell's strongest wavevector at the 36 temperatures below the peak: 0 0.5 0 at 36
its highest m there: 0.953

The lowest order after its own relaxation in r²SCAN+U+D4, polymorph S32
state         atoms  volume (Å³ an atom)  space group  E (eV)        gap (eV)  moments (μB)
lowest order  30     10.388               P-1          -61428.64918  2.338     Cr +2.39,+2.39 Ru -0.62,-0.62,+0.63,+0.63,-0.61,-0.61



Our DFT code, the lowest of the runs with spin–orbit coupling, polymorph S32. Fully relativistic potentials give this energy a zero of its own.
r²SCAN+U gives a shell that isn't half full too little orbital moment, in an f shell by several times, so its orbital and total moments here are unreliable
Magnetization: |M| = 4.0055 μB,  M = (-1.4306, +1.7252, -3.3198) μB
E sigma→0 (E₀):  -61378.275454 eV
--- Hubbard shell moments (per corrected site; Tr N in electrons; μ in μ_B) ---
  shell 0 (Cr): Tr N=4.2042  μ_S=(-1.0354, +1.2529, -2.3985)  μ_L=(+0.0093, -0.0113, +0.0243)  μ=(-1.0261, +1.2416, -2.3743)
  shell 1 (Cr): Tr N=4.2042  μ_S=(-1.0354, +1.2529, -2.3985)  μ_L=(+0.0093, -0.0113, +0.0243)  μ=(-1.0261, +1.2416, -2.3743)
  shell 2 (Ru): Tr N=6.4416  μ_S=(+0.3188, -0.3837, +0.7290)  μ_L=(+0.0402, -0.0831, +0.0643)  μ=(+0.3590, -0.4668, +0.7933)
  shell 3 (Ru): Tr N=6.4416  μ_S=(+0.3188, -0.3837, +0.7290)  μ_L=(+0.0402, -0.0831, +0.0643)  μ=(+0.3590, -0.4668, +0.7933)
  shell 4 (Ru): Tr N=6.4395  μ_S=(-0.3158, +0.3855, -0.7360)  μ_L=(-0.0523, +0.0786, -0.0710)  μ=(-0.3681, +0.4642, -0.8070)
  (the other shells' lines are left out)

Our DFT code, high-frequency dielectric tensor by linear response in HSE06, polymorph S32, and the hybrid's share of exact exchange
  7.476   -0.016    0.142
 -0.016    5.563   -0.439
  0.142   -0.439    6.190
3 / trace = 3 / 19.229 = 0.156
Our DFT code warned that the k-mesh looks too coarse for this response.

On the structure relaxed in r2SCAN+EpsX+D4, polymorph S32 (30 atoms, P-1, 10.08 Å³ an atom). The gaps are between the points of a coarse k-mesh, and so are upper limits
method and order                E (eV)        gap (eV)  net moment (μB)  moments (μB)
r2SCAN+EpsX+D4, lowest order    -61433.95799  1.632     4.0              Cr +2.33,+2.33 Ru -0.42,-0.42,+0.42,+0.42,-0.56,-0.56
r2SCAN+EpsX+D4, parallel spins  -61433.17363  1.308     12.0             O |m| 0.00 to 0.11 Cr +2.34,+2.34 Ru +0.59,+0.59,+0.76,+0.76,+0.62,+0.62
HSE06+D4, lowest order          -61331.97441  1.416     4.0              Cr +2.32,+2.32 Ru -0.40,-0.40,+0.41,+0.41,-0.55,-0.55

The lowest order's own cell after that relaxation, and its moments over 0.3 μB, polymorph S32
a =   5.7417   0.0161   0.0019  (Å; length 5.742)
b =  -2.8443   6.3765   0.0188  (Å; length 6.982)
c =  -1.5122  -2.5968   8.2409  (Å; length 8.772)
element  fractional position   moment (μB)
Cr       0.7424 0.0011 0.4943  +2.33
Cr       0.2580 0.9991 0.5051  +2.33
Ru       0.9311 0.4959 0.1693  -0.41
Ru       0.0693 0.5043 0.8301  -0.41
Ru       0.5881 0.4817 0.8339  +0.42
Ru       0.4122 0.5184 0.1655  +0.42
Ru       0.6457 0.9883 0.8544  -0.56
Ru       0.3547 0.0119 0.1450  -0.56

### Limits

An order is the lowest only among the collinear ones that were tried, and on the one state of the open shells that they started from. Any temperature is for classical spins with fitted couplings. For an open f shell that isn't half filled, those leave out the shell's large anisotropy, and the temperature is no prediction.

## Charges and bonding of CrGaPRu3O9 in polymorph S32

It is one ordered structure, in space group P-1.

Bader's analysis divides space at the surfaces across which the electron density has no gradient, so that each nucleus has a basin. The basins were found in the density of all electrons, rebuilt from the projector-augmented waves, with the weights of Yu and Trinkle in critic2. The smooth valence density was then added up in them, since a grid can't resolve the cusps at the nuclei.

The cell has 30 atoms, and these vectors in Å, which fix the axes x, y and z and all fractional coordinates: a₁ = (5.7168, 0.0029, 0.0048); a₂ = (-2.8463, 6.3910, -0.0105); a₃ = (-1.4956, -2.6329, 8.2881). The density is that of r²SCAN+rVV10 in VASP at 600 eV, on a 4×3×2 mesh of k-points, and is tabulated on a grid of 96×120×150 points. A Hubbard U − J of 2.3 eV on the d shell of Cr and 1.2 eV on the d shell of Ru is added, as calculated in VASP for this composition (for Cr chosen within the range tried to match HSE06's moment; for Ru chosen within the range tried to match half of HSE06's gap), and the structure is kept as it was relaxed, without a U and with the relaxation's own spins. The spins were started as in the relaxation, but didn't keep to that. In μB, within spheres, the atoms that began with a moment ended with these: Cr +2.35, +2.35; Ru -0.56, -0.56. No other start was run here, so this need not be the lowest state.

```
       N       E                     dE             d eps       ncg     rms          rms(c)
DAV:   1     0.712496335946E+04    0.71250E+04   -0.13838E+05  9704   0.240E+03
DAV:   2     0.933699690525E+03   -0.61913E+04   -0.59493E+04 10672   0.123E+03
DAV:   3    -0.345971365180E+03   -0.12797E+04   -0.11977E+04 16468   0.548E+02
DAV:   4    -0.506379124957E+03   -0.16041E+03   -0.15102E+03 18504   0.233E+02
DAV:   5    -0.522130479862E+03   -0.15751E+02   -0.14300E+02 17464   0.557E+01
DAV:   6    -0.525269093495E+03   -0.31386E+01   -0.28888E+01 18552   0.231E+01    0.550E+01
DAV:   7    -0.364332999665E+03    0.16094E+03   -0.11511E+02 16640   0.865E+01    0.302E+01
DAV:   8    -0.361432517000E+03    0.29005E+01   -0.50010E+01 17384   0.464E+01    0.223E+01
DAV:   9    -0.361718592494E+03   -0.28608E+00   -0.11584E+01 17144   0.269E+01    0.180E+01
DAV:  10    -0.363803261428E+03   -0.20847E+01   -0.21234E+00 17156   0.134E+01    0.123E+01
DAV:  11    -0.364274818746E+03   -0.47156E+00   -0.23109E+00 17136   0.123E+01    0.555E+00
DAV:  12    -0.364648627099E+03   -0.37381E+00   -0.52759E-01 17536   0.807E+00    0.331E+00
DAV:  13    -0.364753714221E+03   -0.10509E+00   -0.18598E-01 17536   0.553E+00    0.123E+00
DAV:  14    -0.364756411960E+03   -0.26977E-02   -0.29479E-02 17588   0.189E+00    0.103E+00
DAV:  15    -0.364756633085E+03   -0.22112E-03   -0.11637E-02 17472   0.119E+00    0.874E-01
DAV:  16    -0.364757215569E+03   -0.58248E-03   -0.27503E-03 17514   0.348E-01    0.754E-01
DAV:  17    -0.364756492721E+03    0.72285E-03   -0.45436E-03 16920   0.656E-01    0.242E-01
DAV:  18    -0.364756775153E+03   -0.28243E-03   -0.13932E-03 16824   0.306E-01    0.175E-01
DAV:  19    -0.364756776573E+03   -0.14195E-05   -0.73320E-04 17152   0.184E-01    0.144E-01
DAV:  20    -0.364756734701E+03    0.41872E-04   -0.18404E-04 15272   0.789E-02    0.122E-01
DAV:  21    -0.364756617039E+03    0.11766E-03   -0.24084E-04 15290   0.751E-02    0.567E-02
DAV:  22    -0.364756722429E+03   -0.10539E-03   -0.99539E-05 13496   0.941E-02    0.658E-02
DAV:  23    -0.364756719119E+03    0.33098E-05   -0.47602E-05 10270   0.421E-02
   1 F= -.36475672E+03 E0= -.36475672E+03  d E =-.167684E-18  mag=     4.0000
```

This is critic2's table, with the atoms in order of atomic number. Volumes are in bohr³, each of 0.14818 Å³. The last column has the valence electrons in each basin, and the columns cp, ncp and mult, which label the sites, aren't used. Nor are Pop and Lap, the sums of the whole density and its Laplacian, which the cusps spoil.

```
* Integrated atomic properties
# Integrable properties 1 to 4
# Id   cp   ncp   Name  Z   mult     Volume            Pop             Lap          electrons
  1    1    1      O    8   --   7.43301004E+01  9.47118403E+00 -1.12407937E+00  7.45699865E+00
  2    2    2      O    8   --   7.05188058E+01  9.09944422E+00  1.18339967E+00  7.11402915E+00
  3    3    3      O    8   --   7.39594568E+01  9.23077854E+00 -4.05058941E-01  7.23272877E+00
  4    4    4      O    8   --   6.79957250E+01  9.31705307E+00  8.09903222E-01  7.31253263E+00
  5    5    5      O    8   --   6.69726778E+01  9.09422300E+00 -1.03047947E-01  7.09573735E+00
  6    6    6      O    8   --   7.54929412E+01  9.21739381E+00 -1.20139948E-01  7.23193207E+00
  7    7    2      O    8   --   7.05188058E+01  9.09944422E+00  1.18339967E+00  7.11402915E+00
  8    8    1      O    8   --   7.43301004E+01  9.47118403E+00 -1.12407937E+00  7.45699865E+00
  9    9    4      O    8   --   6.79957250E+01  9.31705307E+00  8.09903222E-01  7.31253263E+00
  10   10   3      O    8   --   7.39594568E+01  9.23077854E+00 -4.05058942E-01  7.23272877E+00
  11   11   6      O    8   --   7.54929412E+01  9.21739381E+00 -1.20139948E-01  7.23193207E+00
  12   12   5      O    8   --   6.69726778E+01  9.09422300E+00 -1.03047947E-01  7.09573735E+00
  13   13   7      O    8   --   7.24341623E+01  9.36818726E+00 -5.44380649E+00  7.36531332E+00
  14   14   7      O    8   --   7.24341623E+01  9.36818726E+00 -5.44380649E+00  7.36531332E+00
  15   15   8      O    8   --   6.23449961E+01  8.96922654E+00 -1.53271079E+00  6.97655199E+00
  16   16   8      O    8   --   6.23449961E+01  8.96922654E+00 -1.53271079E+00  6.97655199E+00
  17   17   9      O    8   --   6.59145215E+01  8.94574517E+00  2.82888628E-01  6.95333526E+00
  18   18   9      O    8   --   6.59145215E+01  8.94574517E+00  2.82888628E-01  6.95333526E+00
  19   19   10     P    15  --   4.60912706E+01  1.23740385E+01 -4.74388898E+00  2.47062963E+00
  20   20   10     P    15  --   4.60912706E+01  1.23740385E+01 -4.74388898E+00  2.47062963E+00
  21   21   11     Cr   24  --   4.97911437E+01  2.19442890E+01  1.07438021E-01  1.20694387E+01
  22   22   11     Cr   24  --   4.97911437E+01  2.19442890E+01  1.07438021E-01  1.20694387E+01
  23   23   12     Ga   31  --   5.04146338E+01  2.82828538E+01 -1.03700191E-01  1.10627376E+01
  24   24   12     Ga   31  --   5.04146338E+01  2.82828538E+01 -1.03700191E-01  1.10627376E+01
  25   25   13     Ru   44  --   8.01539962E+01  4.09782644E+01  4.27207271E+00  1.45128041E+01
  26   26   13     Ru   44  --   8.01539962E+01  4.09782644E+01  4.27207271E+00  1.45128041E+01
  27   27   14     Ru   44  --   8.34712077E+01  4.36411490E+01 -3.55285101E+00  1.45329080E+01
  28   28   14     Ru   44  --   8.34712077E+01  4.36411490E+01 -3.55285101E+00  1.45329080E+01
  29   29   15     Ru   44  --   8.18283730E+01  4.31613974E+01  1.04735814E+01  1.46123234E+01
  30   30   15     Ru   44  --   8.18283730E+01  4.31613974E+01  1.04735814E+01  1.46123234E+01
------------------------------------------------------------------------------------------------
  Sum                            2.04342802E+03  5.46190455E+02 -9.15356679E-12  2.68000001E+02
```

critic2 took 5.5 s, reading the grids included, with 16 threads (Intel(R) Xeon(R) Processor).

The basins hold 267.999 of the cell's 268 valence electrons, and fill 302.80 of its 302.80 Å³. An atom's charge is the valence count that the calculation gives it, less the electrons N in its basin. Its radius is that of a sphere of the basin's volume.

The moments are sums of VASP's spin density in soft-edged spheres round the atoms, as large as can be without overlapping (radii Cr 0.85 Å, Ru 0.87 Å). They miss the spin between the spheres, so they can lie below VASP's projected moments.

| Site | Atoms | Fractional position | Valence | N | Charge (e) | Volume (Å³) | Radius (Å) | Moment in a sphere (μB) |
| --- | --- | --- | --- | --- | --- | --- | --- | --- |
| Cr | 2 | 0.744 0.001 0.495 | 14 | 12.069 | +1.931 | 7.38 | 1.21 | +2.35, +2.35 |
| Ga | 2 | 0.733 0.481 0.480 | 13 | 11.063 | +1.937 | 7.47 | 1.21 | 0.00, 0.00 |
| P | 2 | 0.005 0.053 0.193 | 5 | 2.471 | +2.529 | 6.83 | 1.18 | +0.01, +0.01 |
| Ru1 | 2 | 0.936 0.496 0.170 | 16 | 14.513 | +1.487 | 11.88 | 1.42 | +0.02, +0.02 |
| Ru2 | 2 | 0.596 0.486 0.835 | 16 | 14.533 | +1.467 | 12.37 | 1.43 | -0.03, -0.03 |
| Ru3 | 2 | 0.645 0.989 0.860 | 16 | 14.612 | +1.388 | 12.13 | 1.43 | -0.56, -0.56 |
| O1 | 2 | 0.961 0.992 0.349 | 6 | 7.457 | -1.457 | 11.01 | 1.38 | +0.02, +0.02 |
| O2 | 2 | 0.457 0.001 0.357 | 6 | 7.114 | -1.114 | 10.45 | 1.36 | -0.07, -0.07 |
| O3 | 2 | 0.562 0.666 0.430 | 6 | 7.233 | -1.233 | 10.96 | 1.38 | -0.01, -0.01 |
| O4 | 2 | 0.118 0.324 0.259 | 6 | 7.312 | -1.312 | 10.08 | 1.34 | 0.00, 0.00 |
| O5 | 2 | 0.594 0.342 0.237 | 6 | 7.096 | -1.096 | 9.92 | 1.33 | 0.00, 0.00 |
| O6 | 2 | 0.066 0.661 0.431 | 6 | 7.232 | -1.232 | 11.19 | 1.39 | -0.01, -0.01 |
| O7 | 2 | 0.719 0.996 0.092 | 6 | 7.365 | -1.365 | 10.73 | 1.37 | -0.03, -0.03 |
| O8 | 2 | 0.211 0.681 0.075 | 6 | 6.977 | -0.977 | 9.24 | 1.30 | -0.01, -0.01 |
| O9 | 2 | 0.273 0.364 0.918 | 6 | 6.953 | -0.953 | 9.77 | 1.33 | 0.00, 0.00 |

For an error bar the charges were found again in r²SCAN+U with lighter settings: 500 eV, a 2×2×1 mesh, a grid of 80×100×128 points and no rVV10.

```
* Integrated atomic properties
# Integrable properties 1 to 4
# Id   cp   ncp   Name  Z   mult     Volume            Pop             Lap          electrons
  1    1    1      O    8   --   7.43900500E+01  9.44861438E+00 -1.55303385E+00  7.45593214E+00
  2    2    2      O    8   --   7.05283550E+01  9.07395153E+00 -4.55497797E-01  7.11138361E+00
  3    3    3      O    8   --   7.38707626E+01  9.23819372E+00 -2.25219669E-01  7.23158874E+00
  4    4    4      O    8   --   6.80053957E+01  9.30185152E+00  8.25776272E-01  7.31378668E+00
  5    5    5      O    8   --   6.69569947E+01  9.07102600E+00 -7.91701058E-02  7.09712100E+00
  6    6    6      O    8   --   7.53878774E+01  9.27929580E+00  2.39862056E-01  7.23108920E+00
  7    7    2      O    8   --   7.05283550E+01  9.07395153E+00 -4.55497797E-01  7.11138361E+00
  8    8    1      O    8   --   7.43900500E+01  9.44861438E+00 -1.55303385E+00  7.45593214E+00
  9    9    4      O    8   --   6.80053957E+01  9.30185152E+00  8.25776272E-01  7.31378668E+00
  10   10   3      O    8   --   7.38707626E+01  9.23819372E+00 -2.25219669E-01  7.23158874E+00
  11   11   6      O    8   --   7.53878774E+01  9.27929580E+00  2.39862056E-01  7.23108920E+00
  12   12   5      O    8   --   6.69569947E+01  9.07102600E+00 -7.91701058E-02  7.09712100E+00
  13   13   7      O    8   --   7.25108112E+01  9.35573394E+00  4.07418273E+00  7.36931794E+00
  14   14   7      O    8   --   7.25108112E+01  9.35573394E+00  4.07418273E+00  7.36931794E+00
  15   15   8      O    8   --   6.23753801E+01  8.96629384E+00  2.64834242E+00  6.97954301E+00
  16   16   8      O    8   --   6.23753801E+01  8.96629384E+00  2.64834242E+00  6.97954301E+00
  17   17   9      O    8   --   6.59754899E+01  8.91904230E+00 -1.98250254E-01  6.95542609E+00
  18   18   9      O    8   --   6.59754899E+01  8.91904230E+00 -1.98250254E-01  6.95542609E+00
  19   19   10     P    15  --   4.61641280E+01  1.22018689E+01 -1.04000519E-02  2.47982601E+00
  20   20   10     P    15  --   4.61641280E+01  1.22018689E+01 -1.04000519E-02  2.47982601E+00
  21   21   11     Cr   24  --   4.98282675E+01  2.11820959E+01 -4.52802304E-02  1.20724022E+01
  22   22   11     Cr   24  --   4.98282675E+01  2.11820959E+01 -4.52802304E-02  1.20724022E+01
  23   23   12     Ga   31  --   5.06282222E+01  2.76407160E+01  1.37388605E-01  1.10671385E+01
  24   24   12     Ga   31  --   5.06282222E+01  2.76407160E+01  1.37388605E-01  1.10671385E+01
  25   25   13     Ru   44  --   8.00390443E+01  4.14355770E+01 -3.06405798E-01  1.45054358E+01
  26   26   13     Ru   44  --   8.00390443E+01  4.14355770E+01 -3.06405798E-01  1.45054358E+01
  27   27   14     Ru   44  --   8.33274923E+01  4.13821292E+01 -2.38532980E+00  1.45250749E+01
  28   28   14     Ru   44  --   8.33274923E+01  4.13821292E+01 -2.38532980E+00  1.45250749E+01
  29   29   15     Ru   44  --   8.17257410E+01  4.20131908E+01 -2.66696453E+00  1.46049329E+01
  30   30   15     Ru   44  --   8.17257410E+01  4.20131908E+01 -2.66696453E+00  1.46049329E+01
------------------------------------------------------------------------------------------------
  Sum                            2.04342802E+03  5.37019162E+02 -6.85362878E-12  2.67999997E+02
```

critic2 took 3.3 s, reading the grids included, with 16 threads (AMD EPYC).

The error bar is the size of the change in each element's mean. It covers the settings, but neither the functional nor the choice of how to divide space.

| Element | First run (e) | Lighter settings (e) | ± |
| --- | --- | --- | --- |
| Cr | +1.931 | +1.928 | 0.003 |
| Ga | +1.937 | +1.933 | 0.004 |
| P | +2.529 | +2.520 | 0.009 |
| Ru | +1.447 | +1.455 | 0.008 |
| O | -1.193 | -1.194 | 0.001 |

Hirshfeld's rule divides space otherwise. It shares the density at each point among the atoms in proportion to their free, neutral densities, and usually gives smaller charges. Here it was applied to the smooth valence density of the first run.

```
* Integrated atomic properties
# Integrable properties 1 to 4
# Id   cp   ncp   Name  Z   mult     Volume            Pop             Lap          electrons
  1    1    1      O    8   --   4.72905485E+01  8.28443354E+00 -2.62813077E+00  6.26401336E+00
  2    2    2      O    8   --   4.86037536E+01  8.33608718E+00 -1.98927732E+00  6.35308805E+00
  3    3    3      O    8   --   4.90004330E+01  8.33052327E+00 -2.29099349E+00  6.32963332E+00
  4    4    4      O    8   --   4.44431151E+01  8.21959743E+00 -2.67149582E+00  6.20925885E+00
  5    5    5      O    8   --   4.63166928E+01  8.28042823E+00 -2.19570062E+00  6.28025480E+00
  6    6    6      O    8   --   4.94896472E+01  8.31443706E+00 -2.29610911E+00  6.32608793E+00
  7    7    2      O    8   --   4.86037536E+01  8.33608718E+00 -1.98927732E+00  6.35308805E+00
  8    8    1      O    8   --   4.72905485E+01  8.28443354E+00 -2.62813077E+00  6.26401336E+00
  9    9    4      O    8   --   4.44431151E+01  8.21959743E+00 -2.67149582E+00  6.20925885E+00
  10   10   3      O    8   --   4.90004330E+01  8.33052327E+00 -2.29099349E+00  6.32963332E+00
  11   11   6      O    8   --   4.94896472E+01  8.31443706E+00 -2.29610911E+00  6.32608793E+00
  12   12   5      O    8   --   4.63166928E+01  8.28042823E+00 -2.19570062E+00  6.28025480E+00
  13   13   7      O    8   --   4.75978284E+01  8.24435578E+00 -2.56773861E+00  6.23400179E+00
  14   14   7      O    8   --   4.75978284E+01  8.24435578E+00 -2.56773861E+00  6.23400179E+00
  15   15   8      O    8   --   4.57999348E+01  8.24794229E+00 -2.00555356E+00  6.25517687E+00
  16   16   8      O    8   --   4.57999348E+01  8.24794229E+00 -2.00555356E+00  6.25517687E+00
  17   17   9      O    8   --   4.86151366E+01  8.27001572E+00 -1.93346109E+00  6.27730656E+00
  18   18   9      O    8   --   4.86151366E+01  8.27001572E+00 -1.93346109E+00  6.27730656E+00
  19   19   10     P    15  --   8.87047669E+01  1.45729737E+01  4.86677014E+00  4.70294149E+00
  20   20   10     P    15  --   8.87047669E+01  1.45729737E+01  4.86677014E+00  4.70294149E+00
  21   21   11     Cr   24  --   9.07405800E+01  2.33095202E+01  3.56719281E+00  1.34236738E+01
  22   22   11     Cr   24  --   9.07405800E+01  2.33095202E+01  3.56719281E+00  1.34236738E+01
  23   23   12     Ga   31  --   9.23789774E+01  2.97826747E+01  3.80697519E+00  1.25749913E+01
  24   24   12     Ga   31  --   9.23789774E+01  2.97826747E+01  3.80697519E+00  1.25749913E+01
  25   25   13     Ru   44  --   1.05758796E+02  4.20620216E+01  2.97450097E+00  1.55953799E+01
  26   26   13     Ru   44  --   1.05758796E+02  4.20620216E+01  2.97450097E+00  1.55953799E+01
  27   27   14     Ru   44  --   1.08174501E+02  4.47031229E+01  2.94285866E+00  1.55935466E+01
  28   28   14     Ru   44  --   1.08174501E+02  4.47031229E+01  2.94285866E+00  1.55935466E+01
  29   29   15     Ru   44  --   1.08799301E+02  4.41370941E+01  2.42016262E+00  1.55806461E+01
  30   30   15     Ru   44  --   1.08799301E+02  4.41370941E+01  2.42016262E+00  1.55806461E+01
------------------------------------------------------------------------------------------------
  Sum                            2.04342802E+03  5.46190455E+02 -8.11328782E-11  2.68000001E+02
```

critic2 took 18.7 s, reading the grids included, with 16 threads (Intel(R) Xeon(R) Processor).

| Element | Valence | Mean N | Hirshfeld charge (e) | Bader charge (e) |
| --- | --- | --- | --- | --- |
| Cr | 14 | 13.424 | +0.576 | +1.931 |
| Ga | 13 | 12.575 | +0.425 | +1.937 |
| P | 5 | 4.703 | +0.297 | +2.529 |
| Ru | 16 | 15.590 | +0.410 | +1.447 |
| O | 6 | 6.281 | -0.281 | -1.193 |

The nominal charges are oxidation states that were assumed with the composition, and not calculated, so they need not be this structure's. Against them the mean Bader charges are Cr +1.93 for +3 (64%), Ga +1.94 for +3 (65%), P +2.53 for +3 (84%), Ru +1.45 for +3 (48%) and O -1.19 for -2 (60%).

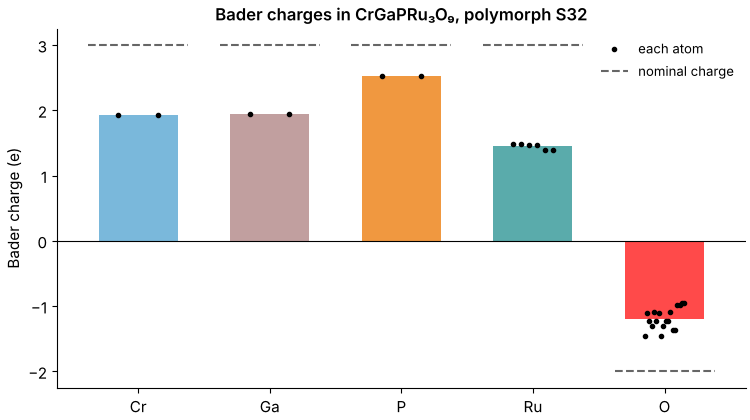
The Bader charge of each atom (dots) and each element's mean (bars), with the assumed nominal charges (dashed).

Neighbours are pairs with no third atom in the sphere that they span, and within 1.2 times either atom's nearest distance, with each distance scaled by the two covalent radii. A contact with under a fifth of the density of the densest one between the same elements is left out, as is one whose line dips twice. Along each pair's straight line the density of all electrons was interpolated, and its least value found. That lies close to the bond critical point of an unbent bond. It is low where closed shells touch, and higher where electrons are shared. Its place divides the distance into two radii.

| Pair | Distance (Å) | In the cell | Least density (e/Å³) | First radius (Å) | Second radius (Å) |
| --- | --- | --- | --- | --- | --- |
| P–O1 | 1.548 | 2 | 1.437 | 0.62 | 0.93 |
| P–O7 | 1.570 | 2 | 1.400 | 0.63 | 0.94 |
| P–O4 | 1.669 | 2 | 1.129 | 0.67 | 1.00 |
| P–Ru3 | 2.242 | 2 | 0.817 | 1.14 | 1.10 |
| Ru3–O2 | 1.922 | 2 | 0.919 | 1.00 | 0.92 |
| Ru1–O9 | 1.988 | 2 | 0.828 | 1.03 | 0.95 |
| Ru3–O7 | 2.007 | 2 | 0.716 | 1.02 | 0.98 |
| Ru1–O8 | 2.023 | 2 | 0.744 | 1.03 | 0.99 |
| Ru3–O8 | 2.023 | 2 | 0.736 | 1.03 | 0.99 |
| Ru2–O9 | 2.027 | 2 | 0.754 | 1.05 | 0.97 |
| Ru3–O5 | 2.043 | 2 | 0.699 | 1.04 | 1.00 |
| Ru2–O5 | 2.046 | 2 | 0.691 | 1.04 | 1.00 |
| Ru1–O4 | 2.065 | 2 | 0.608 | 1.05 | 1.01 |
| Ru1–O5 | 2.065 | 2 | 0.655 | 1.05 | 1.01 |
| Ru2–O9 | 2.066 | 2 | 0.673 | 1.05 | 1.01 |
| Ru2–O4 | 2.068 | 2 | 0.625 | 1.05 | 1.01 |
| Ru2–O8 | 2.085 | 2 | 0.611 | 1.06 | 1.02 |
| Ru1–O8 | 2.087 | 2 | 0.606 | 1.04 | 1.04 |
| Ru1–O6 | 2.196 | 2 | 0.467 | 1.10 | 1.10 |
| Ru2–O3 | 2.213 | 2 | 0.449 | 1.11 | 1.11 |
| Ru3–O7 | 2.233 | 2 | 0.388 | 1.14 | 1.09 |
| Cr–O2 | 1.875 | 4 | 0.786 | 0.92 | 0.96 |
| Cr–O1 | 1.950 | 2 | 0.594 | 0.96 | 0.99 |
| Cr–O1 | 1.967 | 2 | 0.580 | 0.94 | 1.02 |
| Cr–O3 | 2.045 | 2 | 0.502 | 0.98 | 1.06 |
| Cr–O6 | 2.055 | 2 | 0.488 | 0.99 | 1.07 |
| Ga–O6 | 1.969 | 2 | 0.641 | 0.95 | 1.02 |
| Ga–O3 | 1.977 | 2 | 0.629 | 0.95 | 1.03 |
| Ga–O3 | 1.982 | 2 | 0.619 | 0.95 | 1.03 |
| Ga–O6 | 1.989 | 2 | 0.609 | 0.95 | 1.03 |
| Ga–O5 | 2.031 | 2 | 0.543 | 0.97 | 1.06 |
| Ga–O4 | 2.232 | 2 | 0.324 | 1.07 | 1.16 |
| Ru1–Ru2 | 2.633 | 2 | 0.415 | 1.32 | 1.32 |

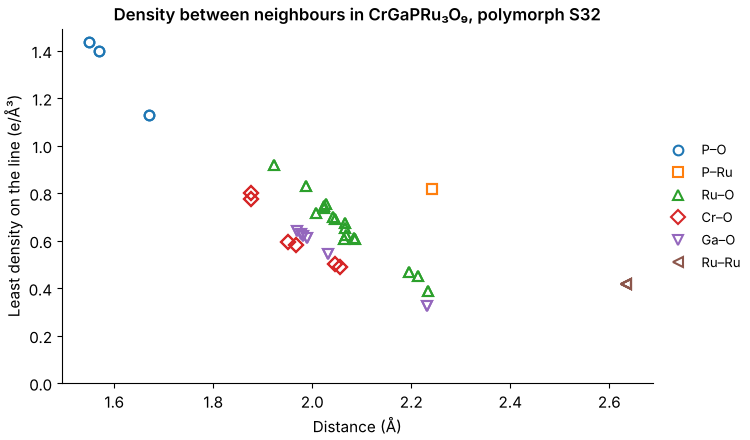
The least electron density on the straight line between each pair of neighbours, against their distance.

This is the density in e/Å³ along the densest contact of each pair of elements, against the share of the way from the first atom to the second.

| Share | P–O, 1.55 Å | P–Ru, 2.24 Å | Ru–O, 1.92 Å | Cr–O, 1.88 Å | Ga–O, 1.97 Å | Ru–Ru, 2.63 Å |
| --- | --- | --- | --- | --- | --- | --- |
| 0.15 | 42 | 11.6 | 40.8 | 17.2 | 46.5 | 12.6 |
| 0.20 | 16.3 | 3.04 | 12.8 | 12 | 20.2 | 7.26 |
| 0.25 | 6.15 | 1.44 | 8.06 | 7.38 | 7.92 | 3.71 |
| 0.30 | 2.67 | 1.16 | 5.06 | 3.99 | 3.22 | 1.79 |
| 0.35 | 1.64 | 1.05 | 2.94 | 2.11 | 1.5 | 0.936 |
| 0.40 | 1.44 | 0.952 | 1.72 | 1.22 | 0.868 | 0.583 |
| 0.45 | 1.52 | 0.864 | 1.14 | 0.866 | 0.663 | 0.449 |
| 0.50 | 1.73 | 0.818 | 0.931 | 0.803 | 0.653 | 0.415 |
| 0.55 | 2.05 | 0.862 | 0.962 | 0.93 | 0.771 | 0.451 |
| 0.60 | 2.49 | 1.08 | 1.19 | 1.23 | 1.02 | 0.588 |
| 0.65 | 3.1 | 1.66 | 1.62 | 1.74 | 1.46 | 0.946 |
| 0.70 | 3.91 | 2.97 | 2.32 | 2.52 | 2.16 | 1.81 |
| 0.75 | 4.93 | 5.42 | 3.37 | 3.66 | 3.23 | 3.75 |
| 0.80 | 6.14 | 9.01 | 4.81 | 5.19 | 4.73 | 7.31 |
| 0.85 | 8.63 | 19.9 | 6.62 | 7.13 | 6.63 | 12.6 |

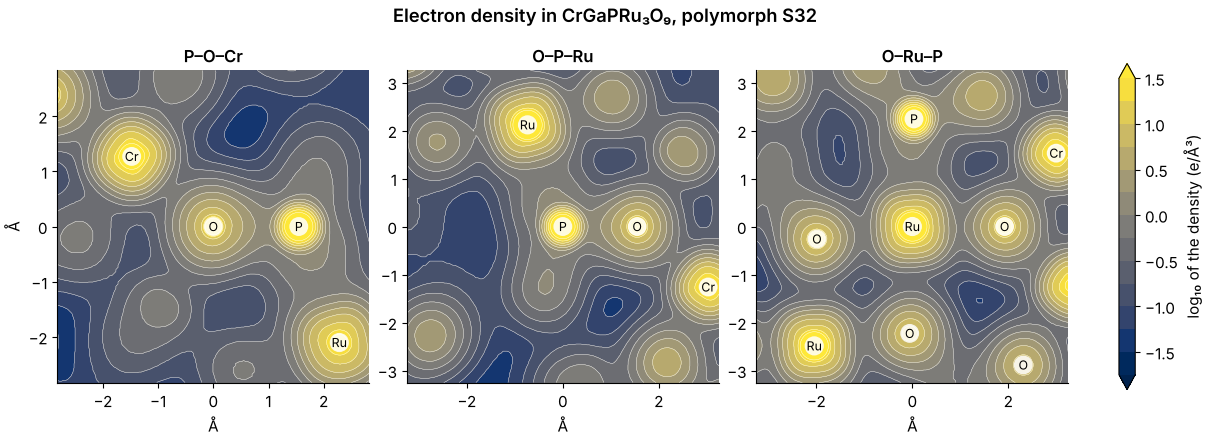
The density of all electrons in planes through P–O–Cr, O–P–Ru and O–Ru–P, with contours a quarter of a decade apart. Atoms within 0.35 Å of a plane are labelled.

The electron localisation function, ELF, is near 1 where electrons pair, 0.5 in a uniform gas, and near 0 between closed shells. It was found from the smooth valence orbitals, as the mean of the two spins', on a grid of 36×42×54 points, so it is only qualitative near a nucleus, and means nothing inside the cores. These are its values along the same lines.

| Share | P–O | P–Ru | Ru–O | Cr–O | Ga–O | Ru–Ru |
| --- | --- | --- | --- | --- | --- | --- |
| 0.25 | 0.30 | 0.91 | 0.65 | 0.66 | 0.06 | 0.63 |
| 0.30 | 0.52 | 0.93 | 0.58 | 0.57 | 0.13 | 0.46 |
| 0.35 | 0.69 | 0.93 | 0.43 | 0.39 | 0.17 | 0.31 |
| 0.40 | 0.78 | 0.88 | 0.28 | 0.21 | 0.16 | 0.26 |
| 0.45 | 0.83 | 0.73 | 0.17 | 0.13 | 0.17 | 0.29 |
| 0.50 | 0.85 | 0.49 | 0.19 | 0.23 | 0.31 | 0.32 |
| 0.55 | 0.86 | 0.27 | 0.34 | 0.47 | 0.55 | 0.29 |
| 0.60 | 0.85 | 0.20 | 0.60 | 0.73 | 0.75 | 0.27 |
| 0.65 | 0.83 | 0.25 | 0.80 | 0.84 | 0.84 | 0.32 |
| 0.70 | 0.79 | 0.39 | 0.84 | 0.85 | 0.85 | 0.47 |
| 0.75 | 0.70 | 0.52 | 0.81 | 0.83 | 0.83 | 0.64 |

| Pair | Mean ELF where the density is least |
| --- | --- |
| P–O | 0.79 |
| P–Ru | 0.44 |
| Ru–O | 0.17 |
| Cr–O | 0.14 |
| Ga–O | 0.21 |
| Ru–Ru | 0.32 |

Its maxima above 0.6 that lie over 0.45 Å from every nucleus mark bonding pairs, lone pairs, or the closed outer shell of an anion or a cation. One this close to a heavy atom can lie inside its core. In a void with almost no density the function is unreliable. Those over 0.5 Å beyond the nearest atom's covalent radius aren't listed. This is the highest beside each site.

| Nearest site | ELF | Fractional position | Distance (Å) | Next nearest | Its distance (Å) |
| --- | --- | --- | --- | --- | --- |
| P | 0.95 | 0.083 0.024 0.148 | 0.71 | Ru3 | 1.60 |
| O4 | 0.89 | 0.833 0.643 0.667 | 0.62 | Ga | 1.65 |
| O9 | 0.89 | 0.194 0.262 0.889 | 0.64 | P | 1.92 |
| O7 | 0.88 | 0.639 0.905 0.074 | 0.58 | P | 1.90 |
| O8 | 0.87 | 0.833 0.357 0.000 | 0.62 | Ru1 | 1.48 |
| O6 | 0.87 | 0.111 0.762 0.463 | 0.62 | Cr | 1.45 |
| O3 | 0.87 | 0.611 0.762 0.444 | 0.59 | Cr | 1.46 |
| O1 | 0.87 | 0.889 0.905 0.333 | 0.55 | P | 1.81 |
| O5 | 0.86 | 0.361 0.619 0.685 | 0.65 | Ga | 1.38 |
| O2 | 0.86 | 0.556 0.000 0.370 | 0.56 | Cr | 1.40 |
| Ru2 | 0.81 | 0.389 0.548 0.111 | 0.58 | O8 | 1.67 |
| Ru1 | 0.81 | 0.944 0.524 0.111 | 0.60 | O8 | 1.61 |
| Ru3 | 0.80 | 0.639 0.048 0.907 | 0.54 | O8 | 1.69 |
| Cr | 0.78 | 0.306 0.952 0.500 | 0.51 | O2 | 1.57 |

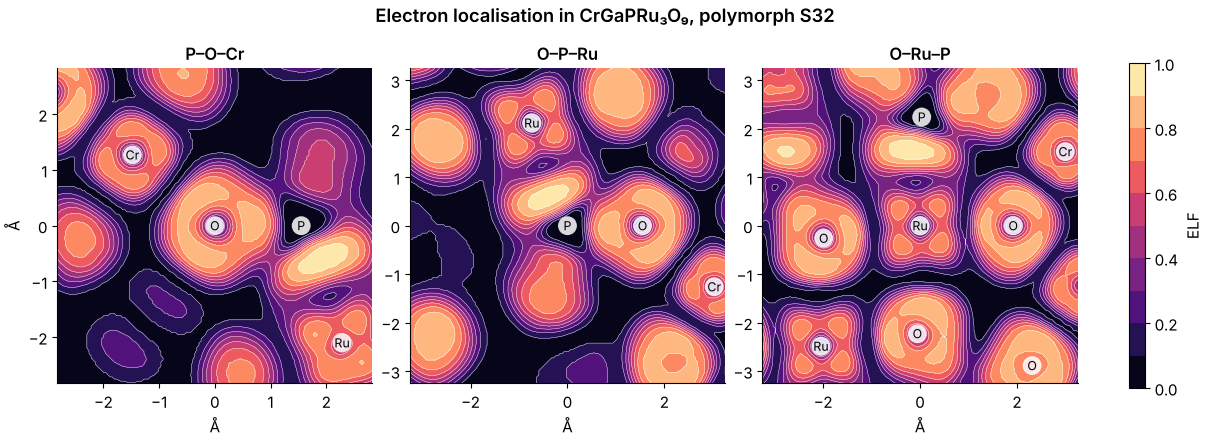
The electron localisation function of the valence electrons in planes through P–O–Cr, O–P–Ru and O–Ru–P. Atoms within 0.35 Å of a plane are labelled, and values inside their cores mean nothing. Any specks or ragged edges where the density is low are numerical noise.

VASP averages an electron's electrostatic energy in the smooth density over a small sphere round each nucleus. Between atoms of one element, a lower energy tends to bind the core electrons more tightly. It isn't a core level, which also feels exchange and correlation, and the true shape of the atom's own shells inside its sphere. So calculated core levels can split by more or less. These are VASP's values in eV, with the atoms in order of atomic number.

```
 average (electrostatic) potential at core
       1-117.1686       2-116.1498       3-115.9758       4-117.7596       5-116.9226
       6-116.0833       7-116.1498       8-117.1686       9-117.7596      10-115.9758
      11-116.0833      12-116.9226      13-117.1228      14-117.1228      15-117.1869
      16-117.1869      17-116.2231      18-116.2231      19-131.7615      20-131.7615
      21 -95.4590      22 -95.4590      23-112.5960      24-112.5960      25 -96.0052
      26 -96.0052      27 -96.0118      28 -96.0118      29 -96.1995      30 -96.1995
```

| Site | Energy at the core (eV) | Below the element's mean (eV) | Madelung potential of the Bader charges (V) | Of the nominal charges (V) |
| --- | --- | --- | --- | --- |
| Cr | -95.459 | 0.00 | -24.16 | -38.92 |
| Ga | -112.596 | 0.00 | -22.72 | -36.15 |
| P | -131.762 | 0.00 | -27.13 | -34.16 |
| Ru1 | -96.005 | -0.07 | -17.37 | -33.05 |
| Ru2 | -96.012 | -0.06 | -17.03 | -32.98 |
| Ru3 | -96.200 | +0.13 | -14.11 | -29.71 |
| O1 | -117.169 | +0.44 | +19.55 | +24.80 |
| O2 | -116.150 | -0.58 | +13.72 | +23.58 |
| O3 | -115.976 | -0.76 | +14.16 | +22.59 |
| O4 | -117.760 | +1.03 | +18.19 | +27.36 |
| O5 | -116.923 | +0.19 | +12.87 | +24.77 |
| O6 | -116.083 | -0.65 | +14.02 | +22.45 |
| O7 | -117.123 | +0.39 | +17.84 | +26.04 |
| O8 | -117.187 | +0.45 | +11.73 | +25.46 |
| O9 | -116.223 | -0.51 | +10.65 | +22.39 |

The Madelung potentials are Ewald sums over point charges at the other nuclei. A higher one binds electrons more tightly, but it leaves out the atom's own charge and the shapes of its neighbours, so it need not follow small shifts. Their energy, E = ½ Σ qV, is -13.07 eV per atom with the Bader charges and -35.13 with the nominal ones.

## Thermal expansion and heat capacity of polymorph S32

The phonons here are calculated in the learned interatomic potential that was used for the structure search.

A harmonic crystal doesn't expand. A real one does because its frequencies change with strain, so that straining it can lower the phonons' free energy at the cost of some elastic energy. Two routes are taken. The first expands to first order about the static structure, which gives every direction. The second finds the least of the free energy over several volumes, which also gives the bulk modulus against temperature, but it keeps the static shape of the cell at each volume. Neither includes the change of frequency that the phonons' own amplitudes bring.

### Polymorph S32

The structure (P-1, 30 atoms) was taken from DFT and relaxed again in the learned potential, since phonons need a structure at rest in the forces that are used. Its volume went from 10.094 to 9.974 Å³ per atom, a change of −1.2%, and the furthest that an atom moved within the cell was 0.025 Å. The conventional cell is then a = 5.690, b = 6.985 and c = 8.772 Å, with α = 101.7°, β = 99.8° and γ = 114.0°.

The force constants come from moving each of the 30 atoms of the primitive cell by ±0.02 Å along three axes, in a supercell of 3570 atoms whose shortest repeat is 35.2 Å. On a mesh of 10×8×6 wave vectors, which avoids Γ, the frequencies reach 31.52 THz and average 13.29 THz. The lowest is 0.55 THz, so none is imaginary.

The mesh's modes are spread as follows, per atom of the crystal. Each mode is divided among the elements by their shares of its kinetic energy.

| Frequency (THz) | All | O | P | Cr | Ga | Ru |
| --- | --- | --- | --- | --- | --- | --- |
| 0.00 to 1.05 | 0.0014 | 0.0003 | 0.0001 | 0.0001 | 0.0002 | 0.0007 |
| 1.05 to 2.10 | 0.0110 | 0.0026 | 0.0005 | 0.0009 | 0.0015 | 0.0055 |
| 2.10 to 3.15 | 0.0375 | 0.0082 | 0.0016 | 0.0024 | 0.0062 | 0.0191 |
| 3.15 to 4.20 | 0.0853 | 0.0156 | 0.0042 | 0.0050 | 0.0224 | 0.0380 |
| 4.20 to 5.25 | 0.1421 | 0.0221 | 0.0055 | 0.0111 | 0.0485 | 0.0549 |
| 5.25 to 6.30 | 0.1960 | 0.0315 | 0.0068 | 0.0232 | 0.0404 | 0.0940 |
| 6.30 to 7.36 | 0.2007 | 0.0351 | 0.0066 | 0.0236 | 0.0182 | 0.1171 |
| 7.36 to 8.41 | 0.2082 | 0.0502 | 0.0162 | 0.0307 | 0.0159 | 0.0952 |
| 8.41 to 9.46 | 0.1243 | 0.0459 | 0.0052 | 0.0090 | 0.0102 | 0.0540 |
| 9.46 to 10.51 | 0.1510 | 0.0748 | 0.0090 | 0.0177 | 0.0167 | 0.0327 |
| 10.51 to 11.56 | 0.1211 | 0.0648 | 0.0146 | 0.0202 | 0.0056 | 0.0159 |
| 11.56 to 12.61 | 0.1217 | 0.0815 | 0.0229 | 0.0045 | 0.0015 | 0.0113 |
| 12.61 to 13.66 | 0.1581 | 0.1308 | 0.0070 | 0.0086 | 0.0039 | 0.0078 |
| 13.66 to 14.71 | 0.1637 | 0.1346 | 0.0095 | 0.0082 | 0.0026 | 0.0088 |
| 14.71 to 15.76 | 0.1837 | 0.1577 | 0.0101 | 0.0056 | 0.0018 | 0.0086 |
| 15.76 to 16.81 | 0.2683 | 0.2350 | 0.0141 | 0.0061 | 0.0018 | 0.0113 |
| 16.81 to 17.86 | 0.1699 | 0.1504 | 0.0057 | 0.0035 | 0.0018 | 0.0084 |
| 17.86 to 18.91 | 0.1561 | 0.1396 | 0.0037 | 0.0065 | 0.0007 | 0.0057 |
| 18.91 to 19.97 | 0.0819 | 0.0753 | 0.0017 | 0.0023 | 0.0001 | 0.0025 |
| 19.97 to 21.02 | 0.1333 | 0.1139 | 0.0091 | 0.0055 | 0.0001 | 0.0048 |
| 21.02 to 22.07 | 0.0181 | 0.0139 | 0.0024 | 0.0011 | 0.0000 | 0.0005 |
| 22.07 to 23.12 | 0.0667 | 0.0574 | 0.0080 | 0.0004 | 0.0000 | 0.0008 |
| 23.12 to 24.17 | 0.0026 | 0.0024 | 0.0000 | 0.0001 | 0.0000 | 0.0001 |
| 24.17 to 25.22 | 0.0307 | 0.0274 | 0.0002 | 0.0021 | 0.0000 | 0.0010 |
| 25.22 to 26.27 | 0.0333 | 0.0309 | 0.0002 | 0.0011 | 0.0000 | 0.0011 |
| 27.32 to 28.37 | 0.0014 | 0.0010 | 0.0004 | 0.0000 | 0.0000 | 0.0000 |
| 28.37 to 29.42 | 0.0653 | 0.0477 | 0.0174 | 0.0001 | 0.0000 | 0.0000 |
| 29.42 to 30.47 | 0.0196 | 0.0147 | 0.0049 | 0.0000 | 0.0000 | 0.0000 |
| 30.47 to 31.52 | 0.0471 | 0.0347 | 0.0123 | 0.0000 | 0.0000 | 0.0000 |

#### Heat capacity and entropy

With x = hν/kT, a mode adds k·x²eˣ/(eˣ − 1)² to the heat capacity, k[x/(eˣ − 1) − ln(1 − e⁻ˣ)] to the entropy, and hν/2 + kT ln(1 − e⁻ˣ) to the free energy. These are averaged over the mesh, and given per atom. The mean square frequency is 219.02 THz², which corresponds to a Debye temperature of (h/k)·√(5⟨ν²⟩/3) = 917 K.

| T (K) | Free energy (meV) | Energy (meV) | Entropy (k) | Cv (k) | Cv (J/(g K)) |
| --- | --- | --- | --- | --- | --- |
| 0 | 82.45 | 82.45 | 0.0000 | 0.0000 | 0.0000 |
| 30 | 82.45 | 82.47 | 0.0099 | 0.0320 | 0.0067 |
| 40 | 82.43 | 82.52 | 0.0247 | 0.0773 | 0.0161 |
| 50 | 82.40 | 82.61 | 0.0487 | 0.1427 | 0.0297 |
| 75 | 82.20 | 83.14 | 0.1456 | 0.3584 | 0.0745 |
| 100 | 81.75 | 84.17 | 0.2818 | 0.6021 | 0.1252 |
| 125 | 80.97 | 85.74 | 0.4427 | 0.8483 | 0.1764 |
| 150 | 79.83 | 87.82 | 0.6185 | 1.0847 | 0.2255 |
| 200 | 76.37 | 93.42 | 0.9894 | 1.4990 | 0.3116 |
| 250 | 71.30 | 100.61 | 1.3603 | 1.8227 | 0.3789 |
| 300 | 64.67 | 109.01 | 1.7153 | 2.0666 | 0.4296 |
| 350 | 56.55 | 118.33 | 2.0482 | 2.2493 | 0.4676 |
| 400 | 47.05 | 128.33 | 2.3580 | 2.3872 | 0.4963 |
| 450 | 36.27 | 138.85 | 2.6455 | 2.4926 | 0.5182 |
| 500 | 24.29 | 149.78 | 2.9126 | 2.5743 | 0.5352 |
| 600 | −2.93 | 172.50 | 3.3929 | 2.6898 | 0.5592 |
| 700 | −34.02 | 196.02 | 3.8136 | 2.7650 | 0.5748 |
| 800 | −68.52 | 220.08 | 4.1863 | 2.8164 | 0.5855 |
| 900 | −106.06 | 244.52 | 4.5203 | 2.8528 | 0.5931 |
| 1000 | −146.33 | 269.22 | 4.8223 | 2.8795 | 0.5987 |

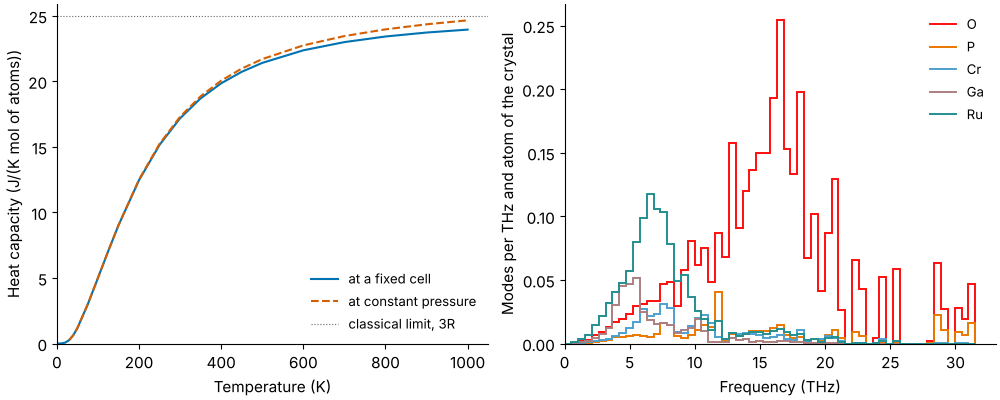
The lattice's heat capacity in S32 (left), and the density of the phonons from which it comes, divided among the elements by their shares of each mode's kinetic energy (right).

#### Stiffness

The cell was strained by ±0.6% in each of the six Voigt directions, with shears as engineering strains, and its atoms were relaxed each time. x, y and z are the Cartesian axes in which the conventional cell's unit vectors are a = (1.000, 0.000, 0.000), b = (−0.406, 0.914, 0.000), c = (−0.170, −0.298, 0.939). Stresses are in GPa, and positive in tension.

| Strain | xx | yy | zz | yz | xz | xy | Energy (meV/atom) | Largest shift (Å) |
| --- | --- | --- | --- | --- | --- | --- | --- | --- |
| +xx | 2.633 | 0.657 | 0.869 | −0.148 | −0.026 | −0.009 | 0.497 | 0.006 |
| −xx | −2.757 | −0.683 | −0.912 | 0.158 | 0.030 | 0.004 | 0.511 | 0.006 |
| +yy | 0.631 | 1.925 | 0.649 | −0.036 | −0.014 | −0.106 | 0.356 | 0.012 |
| −yy | −0.683 | −2.062 | −0.691 | 0.008 | 0.008 | 0.103 | 0.383 | 0.011 |
| +zz | 0.861 | 0.628 | 2.524 | −0.385 | 0.097 | −0.047 | 0.476 | 0.010 |
| −zz | −0.912 | −0.692 | −2.626 | 0.384 | −0.100 | 0.046 | 0.487 | 0.011 |
| +yz | −0.165 | −0.082 | −0.396 | 0.586 | −0.066 | 0.005 | 0.114 | 0.008 |
| −yz | 0.153 | 0.001 | 0.376 | −0.619 | 0.055 | −0.013 | 0.116 | 0.006 |
| +xz | −0.029 | −0.006 | 0.100 | −0.055 | 0.705 | −0.115 | 0.132 | 0.007 |
| −xz | 0.029 | 0.012 | −0.100 | 0.059 | −0.703 | 0.116 | 0.131 | 0.007 |
| +xy | −0.010 | −0.103 | −0.047 | 0.014 | −0.116 | 0.593 | 0.111 | 0.006 |
| −xy | 0.005 | 0.094 | 0.040 | −0.014 | 0.115 | −0.596 | 0.111 | 0.006 |

Each column of the stiffness is the difference between two such stresses over 0.012. So C₁₁ = (2.633 − (−2.757))/0.012 = 449.2 GPa. Making the matrix symmetric and giving it the relaxed structure's symmetry changes no entry by more than 1.7 GPa.

| C (GPa) | xx | yy | zz | yz | xz | xy |
| --- | --- | --- | --- | --- | --- | --- |
| xx | 449.2 | 110.6 | 148.1 | −26.0 | −4.8 | −1.1 |
| yy | 110.6 | 332.2 | 110.8 | −5.3 | −1.7 | −16.9 |
| zz | 148.1 | 110.8 | 429.2 | −64.2 | 16.5 | −7.5 |
| yz | −26.0 | −5.3 | −64.2 | 100.4 | −9.8 | 1.9 |
| xz | −4.8 | −1.7 | 16.5 | −9.8 | 117.3 | −19.2 |
| xy | −1.1 | −16.9 | −7.5 | 1.9 | −19.2 | 99.1 |

Its least eigenvalue is 84.0 GPa, so it resists every strain. Its inverse is the compliance S, and one over the sum of S's upper left nine entries is the static bulk modulus under even pressure, 201.9 GPa.

#### Grüneisen parameters

The force constants were calculated again in each of the twelve strained cells. A mode with eigenvector e and angular frequency ω then has γᵢ = −⟨e|∂D/∂εᵢ|e⟩/(2ω²) = −∂ln ω/∂εᵢ, where D is the dynamical matrix, and its volume parameter is the mean of γ along x, y and z. The optical modes at Γ are these. Modes within 0.005 THz share their mean. No separate long-range electric term is added to the phonons, so the splitting of longitudinal from transverse optical modes is missing at Γ and rough near it.

| Mode | THz | Mostly | γ xx | γ yy | γ zz | γ volume |
| --- | --- | --- | --- | --- | --- | --- |
| 4 | 4.05 | Ru 59% | 0.85 | 1.46 | 1.81 | 1.37 |
| 5 | 4.06 | Ru 46% | 1.03 | 0.57 | 2.49 | 1.36 |
| 6 | 4.34 | Ga 77% | 0.42 | 0.05 | 2.09 | 0.85 |
| 7 | 4.49 | Ru 35% | 0.33 | 0.54 | 0.74 | 0.53 |
| 8 | 4.53 | Ga 35% | 0.24 | 0.93 | 0.79 | 0.65 |
| 9 | 4.76 | Ga 36% | 0.75 | 1.47 | 0.79 | 1.00 |
| 10 | 5.20 | Ru 79% | 0.51 | 0.37 | 0.86 | 0.58 |
| 11 | 5.56 | Ga 80% | 1.38 | 1.29 | 1.81 | 1.49 |
| 12 | 5.70 | Ru 32% | 1.22 | 0.94 | 2.49 | 1.55 |
| 13 | 6.10 | Cr 66% | 0.08 | 3.39 | 0.33 | 1.27 |
| 14 | 6.42 | Ru 78% | 0.93 | 0.43 | 0.81 | 0.72 |
| 15 | 6.55 | Ru 35% | 0.99 | 0.81 | 1.03 | 0.94 |
| 16 | 6.67 | Ru 63% | 1.02 | 1.16 | 1.64 | 1.27 |
| 17 | 6.81 | Ru 65% | 1.21 | 1.16 | 0.80 | 1.06 |
| 18 | 7.09 | Ru 81% | 1.15 | 1.30 | 0.67 | 1.04 |
| 19 | 7.13 | Ru 79% | 1.87 | 0.81 | 1.54 | 1.41 |
| 20 | 7.30 | Ru 77% | 1.61 | 1.23 | 1.07 | 1.30 |
| 21 | 7.46 | Ru 73% | 1.94 | 1.15 | 1.67 | 1.59 |
| 22 | 7.68 | O 40% | 1.85 | 1.07 | 2.50 | 1.80 |
| 23 | 7.73 | Ru 48% | 1.06 | 0.39 | 1.05 | 0.84 |
| 24 | 7.86 | Ru 38% | 2.25 | −0.29 | 0.78 | 0.91 |
| 25 | 7.88 | Ru 78% | 1.23 | 1.62 | 0.71 | 1.19 |
| 26 | 8.20 | O 31% | 1.37 | 2.08 | 2.32 | 1.92 |
| 27 | 8.26 | Cr 44% | 0.97 | 0.52 | 1.18 | 0.89 |
| 28 | 9.00 | O 66% | 0.94 | 0.27 | 1.39 | 0.87 |
| 29 | 9.44 | Ru 59% | 1.19 | 0.97 | 0.72 | 0.96 |
| 30 | 9.54 | Ru 61% | 1.78 | 1.32 | 1.24 | 1.45 |
| 31 | 9.64 | O 63% | 0.72 | 1.26 | 0.73 | 0.90 |
| 32 | 9.74 | O 85% | 0.62 | 1.14 | 0.49 | 0.75 |
| 33 | 10.20 | Ru 40% | 1.87 | 0.48 | 1.44 | 1.26 |
| 34 | 10.55 | O 69% | 2.59 | 1.06 | 1.30 | 1.65 |
| 35 | 10.73 | O 52% | 1.64 | 0.68 | 0.76 | 1.02 |
| 36 | 10.78 | Ga 72% | 1.46 | 1.39 | 0.79 | 1.21 |
| 37 | 11.24 | O 62% | 0.66 | 2.29 | 0.92 | 1.29 |
| 38 | 11.34 | Cr 32% | 0.28 | 0.23 | 0.92 | 0.48 |
| 39 | 11.46 | O 45% | 2.88 | 0.72 | 1.49 | 1.70 |
| 40 | 11.49 | O 81% | 1.86 | 1.51 | 3.08 | 2.15 |
| 41 | 11.75 | O 52% | 3.01 | 1.11 | 1.65 | 1.92 |
| 42 | 12.02 | O 95% | 1.31 | 1.58 | 1.59 | 1.49 |
| 43 | 12.82 | O 89% | 0.71 | 1.82 | 2.93 | 1.82 |
| 44 | 12.99 | O 80% | 1.72 | 1.53 | 1.63 | 1.63 |
| 45 | 13.08 | O 95% | 0.78 | 1.58 | 2.14 | 1.50 |
| 46 | 13.18 | O 74% | 1.58 | 1.57 | 1.45 | 1.53 |
| 47 | 13.49 | O 83% | 1.43 | 1.73 | 1.68 | 1.61 |
| 48 | 13.74 | O 85% | 1.43 | 1.65 | 0.90 | 1.33 |
| 49 | 13.97 | O 73% | 1.80 | 0.83 | 1.39 | 1.34 |
| 50 | 14.25 | O 84% | 1.35 | 1.23 | 1.04 | 1.21 |
| 51 | 14.61 | O 95% | 1.29 | 1.36 | 0.74 | 1.13 |
| 52 | 14.78 | O 73% | 1.38 | 0.95 | 2.28 | 1.53 |
| 53 | 14.85 | O 76% | 1.66 | 0.97 | 1.41 | 1.35 |
| 54 | 15.08 | O 86% | 1.50 | 1.70 | 1.44 | 1.55 |
| 55 | 15.20 | O 90% | 1.29 | 1.46 | 1.48 | 1.41 |
| 56 | 15.36 | O 79% | 1.45 | 1.67 | 0.99 | 1.37 |
| 57 | 15.44 | O 90% | 1.64 | 0.26 | 0.85 | 0.92 |
| 58 | 15.77 | O 83% | 1.41 | 0.48 | 0.83 | 0.91 |
| 59 | 15.77 | O 85% | 1.55 | 0.84 | 1.73 | 1.37 |
| 60 | 15.94 | O 89% | 1.58 | 1.12 | 1.46 | 1.39 |
| 61 | 16.16 | O 97% | 1.58 | 1.32 | 0.88 | 1.26 |
| 62 | 16.28 | O 84% | 1.15 | 0.61 | 0.85 | 0.87 |
| 63 | 16.56 | O 81% | 1.55 | 1.08 | 2.08 | 1.57 |
| 64 | 16.62 | O 84% | 0.84 | 1.05 | 1.21 | 1.03 |
| 65 | 16.67 | O 90% | 1.08 | 1.12 | 1.45 | 1.22 |
| 66 | 16.92 | O 85% | 1.13 | 1.43 | 1.10 | 1.22 |
| 67 | 16.95 | O 90% | 0.94 | 1.19 | 1.68 | 1.27 |
| 68 | 17.25 | O 89% | 1.62 | 1.00 | 0.81 | 1.14 |
| 69 | 17.58 | O 93% | 1.02 | 2.15 | 1.07 | 1.41 |
| 70 | 17.67 | O 93% | 1.22 | 1.43 | 0.76 | 1.14 |
| 71 | 17.72 | O 95% | 1.42 | 1.19 | 0.51 | 1.04 |
| 72 | 17.90 | O 85% | 1.09 | 0.30 | 1.69 | 1.03 |
| 73 | 18.18 | O 93% | 1.09 | 1.56 | 0.77 | 1.14 |
| 74 | 18.20 | O 84% | 1.07 | 1.33 | 0.80 | 1.07 |
| 75 | 18.79 | O 91% | 1.26 | 1.84 | 0.84 | 1.32 |
| 76 | 19.14 | O 97% | 1.30 | 1.88 | 0.72 | 1.30 |
| 77 | 19.46 | O 96% | 1.16 | 1.94 | 0.85 | 1.31 |
| 78 | 20.02 | O 83% | 0.86 | 0.32 | 1.32 | 0.83 |
| 79 | 20.25 | O 74% | 1.01 | 0.63 | 1.48 | 1.04 |
| 80 | 20.31 | O 88% | 1.19 | 1.90 | 0.90 | 1.33 |
| 81 | 20.66 | O 77% | 1.05 | 0.53 | 1.56 | 1.05 |
| 82 | 20.81 | O 93% | 1.09 | 2.27 | 0.94 | 1.43 |
| 83 | 22.43 | O 86% | 0.70 | 0.49 | −0.01 | 0.39 |
| 84 | 22.66 | O 88% | 0.75 | 0.47 | −0.06 | 0.39 |
| 85 | 24.23 | O 89% | 1.77 | 0.36 | 2.43 | 1.52 |
| 86 | 25.23 | O 91% | 1.20 | 0.35 | 2.45 | 1.33 |
| 87 | 28.41 | O 72% | 1.66 | 0.25 | 1.15 | 1.02 |
| 88 | 28.44 | O 76% | 1.62 | 0.26 | 1.21 | 1.03 |
| 89 | 30.35 | O 74% | 0.91 | 0.50 | 1.36 | 0.92 |
| 90 | 31.51 | O 74% | 0.72 | 0.51 | 1.39 | 0.87 |

Over the whole mesh, with the branches numbered by frequency at each wave vector:

| Branch | Range (THz) | Mean γ | Its standard deviation | Heat capacity at 300 K (k) | Mostly |
| --- | --- | --- | --- | --- | --- |
| 1 | 0.55 to 3.82 | 0.96 | 0.44 | 0.984 | Ru 47% |
| 2 | 0.66 to 4.08 | 1.11 | 0.36 | 0.980 | Ru 50% |
| 3 | 1.04 to 4.38 | 1.35 | 0.45 | 0.973 | Ru 47% |
| 4 | 2.96 to 4.61 | 1.27 | 0.38 | 0.967 | Ru 45% |
| 5 | 3.53 to 4.78 | 1.24 | 0.37 | 0.961 | Ru 39% |
| 6 | 4.16 to 4.97 | 1.14 | 0.30 | 0.956 | Ga 38% |
| 7 | 4.30 to 5.26 | 1.07 | 0.24 | 0.952 | Ru 39% |
| 8 | 4.53 to 5.46 | 1.11 | 0.27 | 0.947 | Ru 39% |
| 9 | 4.77 to 5.65 | 1.16 | 0.23 | 0.943 | Ru 42% |
| 10 | 5.13 to 5.87 | 1.13 | 0.24 | 0.939 | Ru 44% |
| 11 | 5.30 to 6.09 | 1.12 | 0.23 | 0.935 | Ru 44% |
| 12 | 5.55 to 6.24 | 1.14 | 0.20 | 0.931 | Ru 47% |
| 13 | 5.73 to 6.30 | 1.10 | 0.22 | 0.926 | Ru 53% |
| 14 | 5.90 to 6.44 | 1.04 | 0.20 | 0.922 | Ru 54% |
| 15 | 6.00 to 6.58 | 1.10 | 0.22 | 0.918 | Ru 57% |
| 16 | 6.21 to 6.84 | 1.15 | 0.20 | 0.914 | Ru 60% |
| 17 | 6.36 to 6.99 | 1.22 | 0.25 | 0.910 | Ru 62% |
| 18 | 6.49 to 7.17 | 1.30 | 0.22 | 0.905 | Ru 59% |
| 19 | 6.64 to 7.31 | 1.26 | 0.24 | 0.901 | Ru 57% |
| 20 | 6.98 to 7.47 | 1.32 | 0.24 | 0.896 | Ru 54% |
| 21 | 7.18 to 7.65 | 1.34 | 0.19 | 0.891 | Ru 54% |
| 22 | 7.32 to 7.72 | 1.32 | 0.19 | 0.887 | Ru 48% |
| 23 | 7.47 to 7.89 | 1.29 | 0.17 | 0.882 | Ru 50% |
| 24 | 7.66 to 8.03 | 1.21 | 0.24 | 0.878 | Ru 42% |
| 25 | 7.83 to 8.26 | 1.21 | 0.19 | 0.873 | Ru 45% |
| 26 | 8.04 to 8.45 | 1.20 | 0.17 | 0.867 | Ru 41% |
| 27 | 8.20 to 8.60 | 1.20 | 0.21 | 0.862 | Ru 44% |
| 28 | 8.41 to 9.11 | 1.06 | 0.16 | 0.850 | Ru 44% |
| 29 | 8.57 to 9.41 | 1.16 | 0.13 | 0.843 | Ru 54% |
| 30 | 8.85 to 9.56 | 1.09 | 0.15 | 0.834 | O 43% |
| 31 | 9.23 to 9.75 | 1.02 | 0.14 | 0.827 | O 51% |
| 32 | 9.40 to 10.04 | 0.93 | 0.13 | 0.820 | O 58% |
| 33 | 9.64 to 10.31 | 0.99 | 0.17 | 0.812 | O 52% |
| 34 | 9.89 to 10.54 | 1.18 | 0.29 | 0.804 | O 40% |
| 35 | 10.07 to 10.70 | 1.31 | 0.32 | 0.797 | O 46% |
| 36 | 10.45 to 10.84 | 1.27 | 0.28 | 0.789 | O 54% |
| 37 | 10.74 to 11.29 | 1.08 | 0.24 | 0.780 | O 53% |
| 38 | 10.91 to 11.44 | 1.13 | 0.24 | 0.771 | O 56% |
| 39 | 11.43 to 11.95 | 1.50 | 0.21 | 0.755 | O 49% |
| 40 | 11.50 to 12.02 | 1.69 | 0.27 | 0.749 | O 63% |
| 41 | 11.75 to 12.35 | 1.74 | 0.10 | 0.742 | O 65% |
| 42 | 11.91 to 12.66 | 1.62 | 0.09 | 0.728 | O 87% |
| 43 | 12.56 to 12.95 | 1.61 | 0.09 | 0.715 | O 87% |
| 44 | 12.64 to 13.03 | 1.58 | 0.08 | 0.710 | O 84% |
| 45 | 12.86 to 13.23 | 1.51 | 0.07 | 0.705 | O 82% |
| 46 | 13.10 to 13.68 | 1.47 | 0.13 | 0.694 | O 81% |
| 47 | 13.40 to 13.90 | 1.52 | 0.13 | 0.684 | O 79% |
| 48 | 13.64 to 14.08 | 1.38 | 0.10 | 0.674 | O 81% |
| 49 | 13.82 to 14.26 | 1.33 | 0.11 | 0.669 | O 82% |
| 50 | 14.03 to 14.56 | 1.30 | 0.15 | 0.656 | O 85% |
| 51 | 14.35 to 14.80 | 1.35 | 0.17 | 0.649 | O 81% |
| 52 | 14.43 to 14.92 | 1.38 | 0.14 | 0.644 | O 83% |
| 53 | 14.53 to 15.05 | 1.37 | 0.15 | 0.639 | O 84% |
| 54 | 14.71 to 15.24 | 1.39 | 0.13 | 0.631 | O 84% |
| 55 | 15.03 to 15.49 | 1.35 | 0.13 | 0.623 | O 89% |
| 56 | 15.28 to 15.78 | 1.27 | 0.09 | 0.614 | O 86% |
| 57 | 15.43 to 15.97 | 1.23 | 0.15 | 0.608 | O 87% |
| 58 | 15.59 to 16.07 | 1.24 | 0.13 | 0.601 | O 88% |
| 59 | 15.73 to 16.28 | 1.24 | 0.16 | 0.596 | O 87% |
| 60 | 15.86 to 16.36 | 1.17 | 0.17 | 0.591 | O 85% |
| 61 | 16.03 to 16.44 | 1.19 | 0.13 | 0.586 | O 88% |
| 62 | 16.13 to 16.56 | 1.16 | 0.15 | 0.582 | O 87% |
| 63 | 16.35 to 16.62 | 1.19 | 0.14 | 0.577 | O 88% |
| 64 | 16.49 to 16.75 | 1.16 | 0.11 | 0.573 | O 89% |
| 65 | 16.59 to 16.89 | 1.14 | 0.13 | 0.569 | O 88% |
| 66 | 16.71 to 17.14 | 1.16 | 0.10 | 0.563 | O 87% |
| 67 | 16.85 to 17.24 | 1.22 | 0.08 | 0.559 | O 87% |
| 68 | 16.97 to 17.44 | 1.18 | 0.08 | 0.552 | O 88% |
| 69 | 17.24 to 17.74 | 1.16 | 0.09 | 0.540 | O 90% |
| 70 | 17.49 to 17.91 | 1.13 | 0.09 | 0.533 | O 89% |
| 71 | 17.72 to 18.06 | 1.14 | 0.11 | 0.526 | O 91% |
| 72 | 17.89 to 18.20 | 1.11 | 0.09 | 0.522 | O 89% |
| 73 | 18.01 to 18.25 | 1.14 | 0.07 | 0.518 | O 88% |
| 74 | 18.14 to 18.49 | 1.28 | 0.14 | 0.512 | O 89% |
| 75 | 18.43 to 18.78 | 1.34 | 0.03 | 0.502 | O 92% |
| 76 | 19.07 to 19.23 | 1.33 | 0.03 | 0.483 | O 95% |
| 77 | 19.22 to 19.56 | 1.34 | 0.02 | 0.474 | O 95% |
| 78 | 19.84 to 20.17 | 0.93 | 0.03 | 0.454 | O 79% |
| 79 | 20.19 to 20.57 | 1.26 | 0.19 | 0.441 | O 87% |
| 80 | 20.32 to 20.86 | 1.23 | 0.16 | 0.432 | O 87% |
| 81 | 20.52 to 21.17 | 1.05 | 0.16 | 0.426 | O 81% |
| 82 | 20.80 to 21.41 | 1.17 | 0.20 | 0.420 | O 85% |
| 83 | 22.38 to 22.83 | 0.41 | 0.02 | 0.374 | O 86% |
| 84 | 22.49 to 22.90 | 0.41 | 0.02 | 0.370 | O 86% |
| 85 | 24.15 to 24.45 | 1.47 | 0.04 | 0.324 | O 89% |
| 86 | 25.24 to 25.56 | 1.31 | 0.01 | 0.294 | O 93% |
| 87 | 28.36 to 28.75 | 1.00 | 0.01 | 0.221 | O 74% |
| 88 | 28.48 to 29.41 | 1.00 | 0.02 | 0.213 | O 72% |
| 89 | 30.25 to 30.77 | 0.93 | 0.01 | 0.185 | O 74% |
| 90 | 31.15 to 31.52 | 0.89 | 0.01 | 0.169 | O 74% |

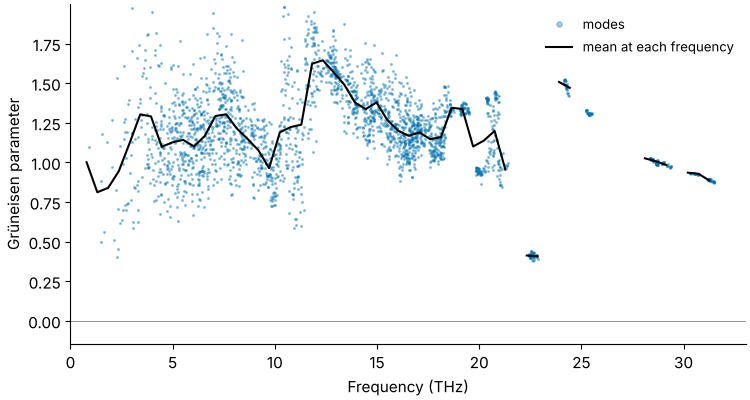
The volume Grüneisen parameters of 2,500 modes of S32 picked at random from the mesh, of which 10 lie outside the plot. A positive one softens as the crystal swells. Modes with a negative one hold 0.0% of the heat capacity at 300 K.

#### Expansion to first order

Warming at a fixed cell builds up a thermal pressure, positive in compression, whose slope with temperature is Σ c·γᵢ/V over the modes, where c is a mode's heat capacity. Letting the cell yield turns that into α = S·Σ c·γ/V. At 300 K, Cv = 2.0666 k per atom and V = 9.974 Å³ per atom, so Cv/V = 2.8607 MPa/K.

| Direction | γ, weighted by heat capacity | Thermal pressure's slope (MPa/K) | α (10⁻⁶/K) |
| --- | --- | --- | --- |
| xx | 1.309 | 3.744 | 5.32 |
| yy | 1.060 | 3.031 | 5.41 |
| zz | 1.297 | 3.712 | 6.75 |
| yz | 0.101 | 0.289 | 8.94 |
| xz | 0.036 | 0.102 | 1.48 |
| xy | 0.055 | 0.157 | 3.19 |

The first three add up to a volume coefficient of 17.5×10⁻⁶/K, and the shears are engineering strains. The tensor's principal values are 1.4, 5.0, 11.1×10⁻⁶/K. Zero-point motion alone swells the static cell by 0.75% in volume. The heat capacity at constant pressure adds T·V·α·C·α, which is 0.0140 k per atom at 300 K.

| T (K) | γ = αBV/Cv | α along a (10⁻⁶/K) | along b | along c | α volume | Volume over the static one (%) | Cp (J/(K mol of atoms)) |
| --- | --- | --- | --- | --- | --- | --- | --- |
| 30 | 1.243 | 0.07 | −0.05 | 0.05 | 0.27 | 0.754 | 0.266 |
| 40 | 1.268 | 0.16 | −0.08 | 0.14 | 0.67 | 0.755 | 0.643 |
| 50 | 1.269 | 0.30 | −0.06 | 0.26 | 1.24 | 0.756 | 1.187 |
| 75 | 1.261 | 0.82 | 0.19 | 0.65 | 3.10 | 0.761 | 2.981 |
| 100 | 1.258 | 1.45 | 0.62 | 1.09 | 5.19 | 0.771 | 5.010 |
| 125 | 1.257 | 2.11 | 1.14 | 1.54 | 7.31 | 0.787 | 7.063 |
| 150 | 1.255 | 2.75 | 1.69 | 2.00 | 9.33 | 0.808 | 9.036 |
| 200 | 1.248 | 3.85 | 2.74 | 2.83 | 12.83 | 0.864 | 12.507 |
| 250 | 1.241 | 4.69 | 3.58 | 3.50 | 15.50 | 0.935 | 15.232 |
| 300 | 1.234 | 5.32 | 4.21 | 4.01 | 17.48 | 1.018 | 17.299 |
| 350 | 1.228 | 5.78 | 4.68 | 4.40 | 18.94 | 1.109 | 18.861 |
| 400 | 1.224 | 6.13 | 5.04 | 4.70 | 20.03 | 1.206 | 20.050 |
| 450 | 1.220 | 6.40 | 5.30 | 4.93 | 20.85 | 1.309 | 20.970 |
| 500 | 1.218 | 6.60 | 5.50 | 5.11 | 21.49 | 1.415 | 21.693 |
| 600 | 1.213 | 6.89 | 5.78 | 5.37 | 22.37 | 1.634 | 22.740 |
| 700 | 1.211 | 7.08 | 5.96 | 5.54 | 22.95 | 1.861 | 23.450 |
| 800 | 1.209 | 7.20 | 6.08 | 5.66 | 23.34 | 2.093 | 23.961 |
| 900 | 1.207 | 7.29 | 6.17 | 5.74 | 23.61 | 2.327 | 24.346 |
| 1000 | 1.207 | 7.36 | 6.23 | 5.80 | 23.82 | 2.565 | 24.650 |

Under 30 K the mesh is too coarse for the few modes that count.

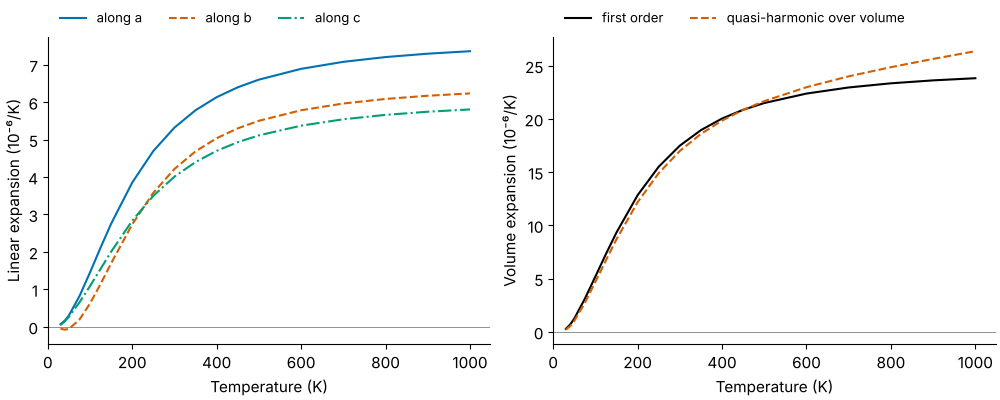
The coefficients of thermal expansion of S32, along the conventional cell's axes to first order (left) and of its volume (right). The quasi-harmonic curve ends where its least free energy leaves the volumes in the fit, or at 1,000 K.

#### The quasi-harmonic approximation over volume

At each of these volumes the cell's shape and the atoms were relaxed in the static potential, and the phonons were calculated again. Energies are in meV per atom, the static one being measured from the static minimum.

| Change (%) | Volume (Å³/atom) | Static energy | Static pressure (GPa) | Lowest mode (THz) | Mean (THz) | Phonons' free energy at 0 K | 300 K | 600 K | 900 K | In the fit |
| --- | --- | --- | --- | --- | --- | --- | --- | --- | --- | --- |
| −3.5 | 9.625 | 8.40 | 7.979 | 0.56 | 13.832 | 85.81 | 69.02 | 3.93 | −96.35 | yes |
| −2.0 | 9.775 | 2.66 | 4.362 | 0.56 | 13.602 | 84.38 | 67.21 | 1.11 | −100.32 | yes |
| −1.0 | 9.874 | 0.65 | 2.114 | 0.55 | 13.451 | 83.44 | 66.01 | −0.78 | −103.00 | yes |
| 0.0 | 9.974 | 0.00 | 0.000 | 0.55 | 13.291 | 82.45 | 64.67 | −2.93 | −106.06 | yes |
| 1.0 | 10.074 | 0.60 | −1.939 | 0.55 | 13.156 | 81.61 | 63.58 | −4.66 | −108.50 | yes |
| 2.0 | 10.173 | 2.39 | −3.800 | 0.55 | 13.011 | 80.71 | 62.36 | −6.61 | −111.30 | yes |
| 3.5 | 10.323 | 7.17 | −6.377 | 0.54 | 12.802 | 79.42 | 60.58 | −9.51 | −115.43 | yes |
| 5.0 | 10.473 | 14.23 | −8.714 | 0.54 | 12.598 | 78.15 | 58.80 | −12.43 | −119.61 | yes |
| 7.0 | 10.672 | 26.84 | −11.481 | 0.54 | 12.336 | 76.53 | 56.44 | −16.35 | −125.25 | yes |
| 9.5 | 10.922 | 47.07 | −14.432 | 0.53 | 12.022 | 74.58 | 53.48 | −21.36 | −132.49 | yes |

The static energy is fitted by a third-order Birch–Murnaghan curve, which gives the calculated pressures within 0.04 GPa, and the phonons' free energy by a parabola, which misses it at 300 K by at most 0.099 meV per atom. Their sum F is least at the equilibrium volume. There B = V·∂²F/∂V², α = (∂s/∂V)/B with s the entropy, and Cp = Cv + T·V·B·α².

| T (K) | Volume (Å³/atom) | B (GPa) | α volume (10⁻⁶/K) | The same to first order | Cp (J/(K mol of atoms)) |
| --- | --- | --- | --- | --- | --- |
| 0 | 10.0473 | 198.5 | 0.0 | 0.0 | 0.000 |
| 50 | 10.0476 | 198.4 | 1.0 | 1.2 | 1.200 |
| 75 | 10.0479 | 198.3 | 2.7 | 3.1 | 3.019 |
| 100 | 10.0489 | 198.0 | 4.7 | 5.2 | 5.069 |
| 125 | 10.0502 | 197.7 | 6.7 | 7.3 | 7.140 |
| 150 | 10.0521 | 197.3 | 8.7 | 9.3 | 9.127 |
| 200 | 10.0576 | 196.2 | 12.2 | 12.8 | 12.610 |
| 250 | 10.0645 | 195.1 | 14.9 | 15.5 | 15.335 |
| 300 | 10.0726 | 193.8 | 17.0 | 17.5 | 17.396 |
| 350 | 10.0813 | 192.5 | 18.6 | 18.9 | 18.948 |
| 400 | 10.0910 | 191.2 | 19.8 | 20.0 | 20.130 |
| 450 | 10.1014 | 189.8 | 20.8 | 20.9 | 21.043 |
| 500 | 10.1121 | 188.4 | 21.7 | 21.5 | 21.760 |
| 600 | 10.1348 | 185.5 | 23.0 | 22.4 | 22.799 |
| 700 | 10.1588 | 182.6 | 24.0 | 22.9 | 23.508 |
| 800 | 10.1834 | 179.7 | 24.9 | 23.3 | 24.022 |
| 900 | 10.2093 | 176.7 | 25.6 | 23.6 | 24.417 |
| 1000 | 10.2359 | 173.6 | 26.4 | 23.8 | 24.736 |

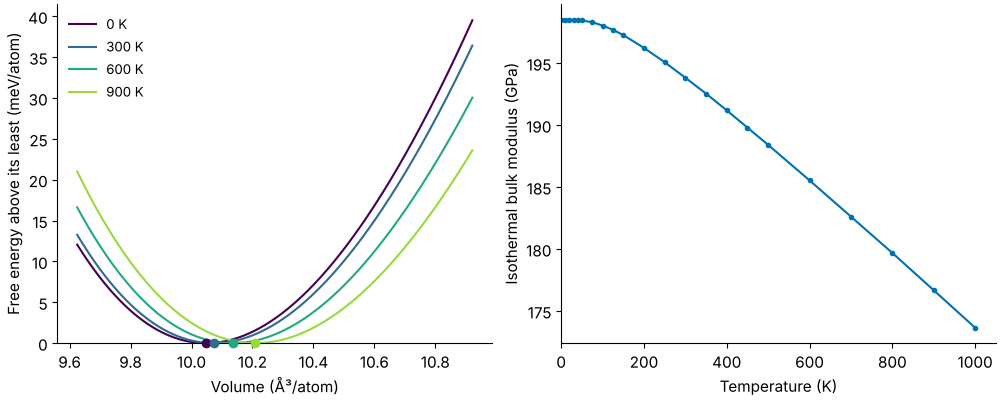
The fitted quasi-harmonic free energy of S32 against volume, each curve measured from its own lowest value, with a dot on each minimum that lies inside the range (left). The bulk modulus is the curvature at the minimum (right).

#### Error bars

The first-order calculation was repeated with a supercell of 1710 atoms, a mesh of 8×6×4 and strains of ±1.0%. Its lowest mode is 0.76 THz. At 300 K the two runs give the following.

| Run | α along a (10⁻⁶/K) | along b | along c | α volume | γ = αBV/Cv | Static B (GPa) | Cp (J/(K mol of atoms)) | Entropy (J/(K mol of atoms)) |
| --- | --- | --- | --- | --- | --- | --- | --- | --- |
| Main | 5.32 | 4.21 | 4.01 | 17.48 | 1.23 | 201.93 | 17.30 | 14.26 |
| Repeated | 5.32 | 4.39 | 4.21 | 16.92 | 1.20 | 202.47 | 17.29 | 14.26 |

The fit over volume was repeated without an outer volume.

| Fit | B (GPa) | α volume (10⁻⁶/K) |
| --- | --- | --- |
| All volumes | 193.82 | 16.99 |
| Without the smallest | 194.02 | 16.97 |
| Without the largest | 194.10 | 16.96 |

| Value | Source | Arithmetic | Change |
| --- | --- | --- | --- |
| Volume expansion, first order (10⁻⁶/K) | supercell, mesh and strain | 16.92 − 17.48 | −0.56 |
| Volume expansion, first order (10⁻⁶/K) | the two theories | 16.99 − 17.48 | −0.49 |
| Volume expansion, quasi-harmonic over volume (10⁻⁶/K) | the two theories | 17.48 − 16.99 | 0.49 |
| Volume expansion, quasi-harmonic over volume (10⁻⁶/K) | the fit's range | 16.96 − 16.99 | −0.03 |
| Grüneisen parameter, αBV/Cv | supercell, mesh and strain | 1.20 − 1.23 | −0.03 |
| Grüneisen parameter, αBV/Cv | the two theories | −0.49 × 0.0706, which is BV/Cv in 10⁶ K | −0.03 |
| Cp (J/(K mol of atoms)) | supercell, mesh and strain | 17.29 − 17.30 | −0.01 |
| Cp (J/(K mol of atoms)) | the expansion's bar | 2 × 0.74/17.48 × 0.12, which is Cp − Cv | 0.01 |
| Vibrational entropy (J/(K mol of atoms)) | supercell, mesh and strain | 14.26 − 14.26 | 0.00 |
| Static bulk modulus (GPa) | supercell, mesh and strain | 202.47 − 201.93 | 0.54 |
| Bulk modulus, quasi-harmonic over volume (GPa) | the fit's range | 194.10 − 193.82 | 0.28 |

A value's bar is the root of the sum of the squares of its changes, and at least one in the last place that is printed.

### The polymorph's values

| At 300 K | Value | Error bar | The bar covers |
| --- | --- | --- | --- |
| Volume expansion, first order (10⁻⁶/K) | 17.5 | ±0.7 | supercell, mesh and strain; the two theories |
| Volume expansion, quasi-harmonic over volume (10⁻⁶/K) | 17.0 | ±0.5 | the two theories; the fit's range |
| Grüneisen parameter, αBV/Cv | 1.23 | ±0.04 | supercell, mesh and strain; the two theories |
| Cp (J/(K mol of atoms)) | 17.30 | ±0.01 | supercell, mesh and strain; the expansion's bar |
| Vibrational entropy (J/(K mol of atoms)) | 14.26 | ±0.01 | supercell, mesh and strain |
| Static bulk modulus (GPa) | 201.9 | ±0.5 | supercell, mesh and strain |
| Bulk modulus, quasi-harmonic over volume (GPa) | 193.8 | ±0.3 | the fit's range |
| Cp (J/(g K)) | 0.433 | ±0.001 | supercell, mesh and strain; the expansion's bar |
| Debye temperature of the hot limit, from the mean square frequency (K) | 917 | not calculated | nothing |

The linear expansion of S32 at 300 K, to first order and in 10⁻⁶/K, is:

| Run | Along a | Along b | Along c | Least principal value | Middle | Greatest |
| --- | --- | --- | --- | --- | --- | --- |
| Main | 5.3 | 4.2 | 4.0 | 1.4 | 5.0 | 11.1 |
| Repeated with other settings | 5.3 | 4.4 | 4.2 | 2.6 | 4.9 | 9.4 |

No bar covers anharmonicity beyond the quasi-harmonic level or the functional's error. The potential has no spins, so magnetic order, its heat capacity and its coupling to the lattice are left out. No separate long-range electric term is added to the phonons, so the splitting of longitudinal from transverse optical modes is missing at Γ and rough near it. Values above room temperature assume that the phase survives.

## Thermal conductivity of the lattice of polymorph S32

The phonons here are calculated in the learned interatomic potential that was used for the structure search.

Phonons carry heat in two ways. Each mode travels as a particle until it is scattered, which gives κ = Σ c·v·v·τ/V from its heat capacity c, group velocity v and lifetime τ. Where branches lie closer together than their widths, heat also passes between them like a wave. That second part, the coherence, comes from the terms of the Green–Kubo formula that join two different branches at one wave vector, each weighted by a Lorentzian of their difference in frequency with the sum of their widths. It is negligible in simple crystals, but its share grows with temperature, and it can dominate in large or soft cells. Both need the modes' widths, and so the cubic part of the energy.

### Polymorph S32

The structure (30 atoms in the primitive cell) is at rest in the potential, and its harmonic constants come from a supercell of 3570 atoms.

#### How anharmonic it is

Six supercells were drawn at each temperature from the harmonic phonons' own distribution of displacements, with zero-point motion and without modes under 0.3 THz. The measure is the rms of the force that the harmonic constants miss, over the rms of the whole force. The test's supercell is smaller than the phonons', and has harmonic constants of its own. Perturbation theory is taken here to be rough where that passes 0.4.

| T (K) | All atoms | O | P | Cr | Ga | Ru |
| --- | --- | --- | --- | --- | --- | --- |
| 100 | 0.160 | 0.152 | 0.188 | 0.164 | 0.215 | 0.150 |
| 300 | 0.177 | 0.172 | 0.195 | 0.175 | 0.233 | 0.165 |
| 600 | 0.232 | 0.230 | 0.250 | 0.213 | 0.322 | 0.210 |

#### Third-order force constants

Each atom of the primitive cell was moved by ±0.03 Å along each axis, together with each atom within 4.77 Å of it, in a supercell of 180 atoms. That took 48,168 supercells. From the force F on a third atom, Φ = −[F(+,+) − F(+,−) − F(−,+) + F(−,−)]/(4h²), where h is the step. The constants were kept for the 28,614 ordered sets of three atoms, the first in the primitive cell, that all lie within that range of one another. They should not depend on the order of the three, and averaging over the orders changed them by 1.08%. They should also sum to zero over any one atom, since moving the whole crystal costs nothing. The cut-off breaks that rule slightly, and restoring it changed them by 1.80%.

#### Widths

A mode decays into two others, or merges with one, at a rate given by the golden rule, and its width is that rate over 2π. The sum runs over a mesh of 168 wave vectors, of which 86 are distinct, with tetrahedra for the conservation of energy. Natural isotopes add a width that doesn't depend on temperature. Widths here are full widths in THz, and a lifetime is τ = 1/(2π × width). These are the optical modes at Γ. The rule fails for a mode that is wider than its frequency, and overstates the isotopes' width in a flat branch. No separate long-range electric term is added to the phonons, so the splitting of longitudinal from transverse optical modes is missing at Γ and rough near it.

| Mode | THz | Width at 100 K | 300 K | 600 K | From isotopes | Lifetime at 300 K (ps) |
| --- | --- | --- | --- | --- | --- | --- |
| 4 | 4.05 | 0.0038 | 0.0302 | 0.0724 | 0.0009 | 5.11 |
| 5 | 4.06 | 0.0020 | 0.0190 | 0.0456 | 0.0006 | 8.13 |
| 6 | 4.34 | 0.0055 | 0.0496 | 0.1191 | 0.0033 | 3.01 |
| 7 | 4.49 | 0.0024 | 0.0194 | 0.0460 | 0.0015 | 7.62 |
| 8 | 4.53 | 0.0013 | 0.0143 | 0.0356 | 0.0006 | 10.7 |
| 9 | 4.76 | 0.0020 | 0.0237 | 0.0597 | 0.0009 | 6.46 |
| 10 | 5.20 | 0.0020 | 0.0180 | 0.0429 | 0.0016 | 8.11 |
| 11 | 5.56 | 0.0062 | 0.0586 | 0.1413 | 0.0053 | 2.49 |
| 12 | 5.70 | 0.0053 | 0.0497 | 0.1203 | 0.0017 | 3.09 |
| 13 | 6.10 | 0.0043 | 0.0399 | 0.0951 | 0.0035 | 3.67 |
| 14 | 6.42 | 0.0032 | 0.0281 | 0.0679 | 0.0069 | 4.54 |
| 15 | 6.55 | 0.0042 | 0.0326 | 0.0764 | 0.0023 | 4.56 |
| 16 | 6.67 | 0.0045 | 0.0324 | 0.0763 | 0.0045 | 4.31 |
| 17 | 6.81 | 0.0038 | 0.0319 | 0.0752 | 0.0065 | 4.14 |
| 18 | 7.09 | 0.0036 | 0.0252 | 0.0588 | 0.0053 | 5.21 |
| 19 | 7.13 | 0.0049 | 0.0368 | 0.0858 | 0.0049 | 3.81 |
| 20 | 7.30 | 0.0050 | 0.0423 | 0.1000 | 0.0067 | 3.25 |
| 21 | 7.46 | 0.0101 | 0.0553 | 0.1255 | 0.0051 | 2.64 |
| 22 | 7.68 | 0.0142 | 0.0730 | 0.1639 | 0.0019 | 2.12 |
| 23 | 7.73 | 0.0079 | 0.0390 | 0.0883 | 0.0050 | 3.61 |
| 24 | 7.86 | 0.0114 | 0.0608 | 0.1396 | 0.0041 | 2.45 |
| 25 | 7.88 | 0.0053 | 0.0305 | 0.0700 | 0.0088 | 4.05 |
| 26 | 8.20 | 0.0126 | 0.0725 | 0.1646 | 0.0019 | 2.14 |
| 27 | 8.26 | 0.0088 | 0.0424 | 0.0952 | 0.0033 | 3.48 |
| 28 | 9.00 | 0.0151 | 0.0819 | 0.1901 | 0.0021 | 1.89 |
| 29 | 9.44 | 0.0122 | 0.0604 | 0.1377 | 0.0052 | 2.42 |
| 30 | 9.54 | 0.0229 | 0.0904 | 0.1943 | 0.0018 | 1.73 |
| 31 | 9.64 | 0.0238 | 0.0969 | 0.2148 | 0.0034 | 1.59 |
| 32 | 9.74 | 0.0124 | 0.0629 | 0.1417 | 0.0019 | 2.45 |
| 33 | 10.20 | 0.0195 | 0.0853 | 0.1891 | 0.0019 | 1.83 |
| 34 | 10.55 | 0.0171 | 0.0671 | 0.1504 | 0.0010 | 2.34 |
| 35 | 10.73 | 0.0126 | 0.0534 | 0.1211 | 0.0022 | 2.86 |
| 36 | 10.78 | 0.0326 | 0.1111 | 0.2344 | 0.0020 | 1.41 |
| 37 | 11.24 | 0.0338 | 0.1455 | 0.3206 | 0.0018 | 1.08 |
| 38 | 11.34 | 0.0123 | 0.0488 | 0.1109 | 0.0015 | 3.16 |
| 39 | 11.46 | 0.0298 | 0.0967 | 0.2068 | 0.0016 | 1.62 |
| 40 | 11.49 | 0.0536 | 0.1740 | 0.3648 | 0.0006 | 0.911 |
| 41 | 11.75 | 0.0325 | 0.1049 | 0.2221 | 0.0018 | 1.49 |
| 42 | 12.02 | 0.0560 | 0.2068 | 0.4416 | 0.0008 | 0.767 |
| 43 | 12.82 | 0.0570 | 0.1733 | 0.3606 | 0.0058 | 0.888 |
| 44 | 12.99 | 0.0709 | 0.1870 | 0.3820 | 0.0025 | 0.840 |
| 45 | 13.08 | 0.0539 | 0.1434 | 0.2920 | 0.0037 | 1.08 |
| 46 | 13.18 | 0.0483 | 0.1617 | 0.3400 | 0.0014 | 0.976 |
| 47 | 13.49 | 0.0765 | 0.2105 | 0.4362 | 0.0012 | 0.752 |
| 48 | 13.74 | 0.0474 | 0.1328 | 0.2727 | 0.0011 | 1.19 |
| 49 | 13.97 | 0.0426 | 0.1220 | 0.2551 | 0.0035 | 1.27 |
| 50 | 14.25 | 0.0635 | 0.1634 | 0.3366 | 0.0009 | 0.968 |
| 51 | 14.61 | 0.0407 | 0.1130 | 0.2351 | 0.0066 | 1.33 |
| 52 | 14.78 | 0.0524 | 0.1290 | 0.2686 | 0.0030 | 1.21 |
| 53 | 14.85 | 0.0396 | 0.0969 | 0.1990 | 0.0029 | 1.59 |
| 54 | 15.08 | 0.0783 | 0.1722 | 0.3428 | 0.0027 | 0.910 |
| 55 | 15.20 | 0.0555 | 0.1292 | 0.2567 | 0.0022 | 1.21 |
| 56 | 15.36 | 0.0735 | 0.1613 | 0.3205 | 0.0011 | 0.980 |
| 57 | 15.44 | 0.0443 | 0.0881 | 0.1679 | 0.0047 | 1.71 |
| 58 | 15.77 | 0.0389 | 0.0897 | 0.1819 | 0.0041 | 1.70 |
| 59 | 15.77 | 0.0296 | 0.1123 | 0.3087 | 0.0047 | 1.36 |
| 60 | 15.94 | 0.0513 | 0.1133 | 0.2345 | 0.0047 | 1.35 |
| 61 | 16.16 | 0.0428 | 0.0889 | 0.1714 | 0.0051 | 1.69 |
| 62 | 16.28 | 0.0575 | 0.1271 | 0.2513 | 0.0024 | 1.23 |
| 63 | 16.56 | 0.0491 | 0.1040 | 0.2092 | 0.0029 | 1.49 |
| 64 | 16.62 | 0.0591 | 0.1216 | 0.2359 | 0.0064 | 1.24 |
| 65 | 16.67 | 0.0627 | 0.1243 | 0.2375 | 0.0040 | 1.24 |
| 66 | 16.92 | 0.1001 | 0.1976 | 0.3771 | 0.0049 | 0.786 |
| 67 | 16.95 | 0.0509 | 0.1047 | 0.2016 | 0.0102 | 1.38 |
| 68 | 17.25 | 0.0862 | 0.1606 | 0.3008 | 0.0031 | 0.972 |
| 69 | 17.58 | 0.1702 | 0.3077 | 0.5677 | 0.0054 | 0.508 |
| 70 | 17.67 | 0.0811 | 0.1514 | 0.2823 | 0.0035 | 1.03 |
| 71 | 17.72 | 0.0925 | 0.1727 | 0.3213 | 0.0044 | 0.899 |
| 72 | 17.90 | 0.0408 | 0.0819 | 0.1592 | 0.0067 | 1.80 |
| 73 | 18.18 | 0.0844 | 0.1525 | 0.2812 | 0.0082 | 0.991 |
| 74 | 18.20 | 0.0820 | 0.1565 | 0.2953 | 0.0055 | 0.983 |
| 75 | 18.79 | 0.1229 | 0.2181 | 0.4019 | 0.0000 | 0.730 |
| 76 | 19.14 | 0.1046 | 0.1831 | 0.3334 | 0.0444 | 0.700 |
| 77 | 19.46 | 0.1729 | 0.2960 | 0.5368 | 0.0124 | 0.516 |
| 78 | 20.02 | 0.0408 | 0.0722 | 0.1334 | 0.0173 | 1.78 |
| 79 | 20.25 | 0.0637 | 0.1119 | 0.2081 | 0.0010 | 1.41 |
| 80 | 20.31 | 0.0901 | 0.1551 | 0.2811 | 0.0092 | 0.969 |
| 81 | 20.66 | 0.0661 | 0.1160 | 0.2150 | 0.0053 | 1.31 |
| 82 | 20.81 | 0.1124 | 0.1856 | 0.3319 | 0.0422 | 0.699 |
| 83 | 22.43 | 0.2485 | 0.3944 | 0.7000 | 0.0349 | 0.371 |
| 84 | 22.66 | 0.3097 | 0.4788 | 0.8395 | 0.0303 | 0.313 |
| 85 | 24.23 | 0.0515 | 0.0799 | 0.1397 | 0.0776 | 1.01 |
| 86 | 25.23 | 0.0777 | 0.1133 | 0.1937 | 0.0000 | 1.40 |
| 87 | 28.41 | 0.1707 | 0.2228 | 0.3608 | 0.0713 | 0.541 |
| 88 | 28.44 | 0.1714 | 0.2248 | 0.3648 | 0.0364 | 0.609 |
| 89 | 30.35 | 0.0973 | 0.1213 | 0.1912 | 0.0482 | 0.939 |
| 90 | 31.51 | 0.4186 | 0.4989 | 0.7662 | 0.0056 | 0.316 |

Over the whole mesh at 300 K, with the branches numbered by frequency and the means weighted by heat capacity:

| Branch | Mean THz | Heat capacity (kJ/(m³ K)) | Mean speed (km/s) | Mean width (THz) | Particle conductivity (mW/(m K)) |
| --- | --- | --- | --- | --- | --- |
| 1 | 2.64 | 45.1 | 2.945 | 0.0127 | 4259.4 |
| 2 | 2.97 | 45.0 | 3.153 | 0.0156 | 3894.0 |
| 3 | 3.58 | 44.6 | 2.572 | 0.0226 | 2513.0 |
| 4 | 3.97 | 44.6 | 1.791 | 0.0269 | 505.8 |
| 5 | 4.31 | 44.3 | 1.708 | 0.0294 | 405.5 |
| 6 | 4.58 | 44.1 | 1.401 | 0.0331 | 235.9 |
| 7 | 4.81 | 43.9 | 1.495 | 0.0306 | 270.3 |
| 8 | 5.05 | 43.7 | 1.435 | 0.0315 | 239.6 |
| 9 | 5.28 | 43.5 | 1.132 | 0.0336 | 123.8 |
| 10 | 5.46 | 43.3 | 1.233 | 0.0329 | 161.0 |
| 11 | 5.63 | 43.1 | 0.974 | 0.0355 | 93.2 |
| 12 | 5.83 | 42.9 | 1.140 | 0.0333 | 118.6 |
| 13 | 6.02 | 42.7 | 1.072 | 0.0326 | 104.7 |
| 14 | 6.18 | 42.6 | 0.922 | 0.0320 | 74.0 |
| 15 | 6.35 | 42.4 | 0.889 | 0.0334 | 68.2 |
| 16 | 6.52 | 42.2 | 1.108 | 0.0337 | 100.7 |
| 17 | 6.69 | 42.0 | 0.942 | 0.0363 | 68.5 |
| 18 | 6.86 | 41.8 | 1.124 | 0.0385 | 88.9 |
| 19 | 7.03 | 41.6 | 1.038 | 0.0415 | 73.9 |
| 20 | 7.23 | 41.3 | 0.909 | 0.0469 | 50.1 |
| 21 | 7.39 | 41.1 | 0.826 | 0.0500 | 38.2 |
| 22 | 7.55 | 40.9 | 0.703 | 0.0549 | 26.9 |
| 23 | 7.71 | 40.7 | 0.651 | 0.0515 | 22.8 |
| 24 | 7.87 | 40.5 | 0.673 | 0.0573 | 20.6 |
| 25 | 8.03 | 40.3 | 0.707 | 0.0627 | 21.5 |
| 26 | 8.23 | 40.0 | 0.825 | 0.0633 | 29.7 |
| 27 | 8.40 | 39.8 | 0.640 | 0.0725 | 15.8 |
| 28 | 8.80 | 39.2 | 0.882 | 0.0681 | 32.5 |
| 29 | 9.02 | 38.9 | 0.963 | 0.0753 | 30.4 |
| 30 | 9.30 | 38.5 | 0.884 | 0.0821 | 27.1 |
| 31 | 9.54 | 38.1 | 0.795 | 0.0753 | 25.4 |
| 32 | 9.73 | 37.9 | 0.804 | 0.0745 | 28.2 |
| 33 | 9.99 | 37.5 | 0.869 | 0.0798 | 27.3 |
| 34 | 10.21 | 37.1 | 0.983 | 0.0815 | 32.0 |
| 35 | 10.43 | 36.8 | 0.777 | 0.0830 | 20.8 |
| 36 | 10.66 | 36.4 | 0.634 | 0.0941 | 11.1 |
| 37 | 10.93 | 36.0 | 0.832 | 0.0900 | 22.1 |
| 38 | 11.19 | 35.6 | 0.763 | 0.0927 | 15.1 |
| 39 | 11.65 | 34.8 | 0.492 | 0.1189 | 4.4 |
| 40 | 11.81 | 34.6 | 0.522 | 0.1349 | 4.3 |
| 41 | 12.02 | 34.2 | 0.605 | 0.1302 | 5.8 |
| 42 | 12.39 | 33.6 | 0.833 | 0.1576 | 10.0 |
| 43 | 12.75 | 33.0 | 0.497 | 0.1676 | 3.2 |
| 44 | 12.88 | 32.8 | 0.478 | 0.1570 | 3.1 |
| 45 | 13.03 | 32.5 | 0.555 | 0.1538 | 4.3 |
| 46 | 13.33 | 32.0 | 0.641 | 0.1702 | 5.3 |
| 47 | 13.61 | 31.5 | 0.606 | 0.1647 | 4.8 |
| 48 | 13.86 | 31.1 | 0.672 | 0.1632 | 6.2 |
| 49 | 14.01 | 30.9 | 0.555 | 0.1713 | 4.0 |
| 50 | 14.35 | 30.3 | 0.694 | 0.1531 | 6.6 |
| 51 | 14.55 | 29.9 | 0.675 | 0.1339 | 7.3 |
| 52 | 14.69 | 29.7 | 0.534 | 0.1316 | 4.2 |
| 53 | 14.82 | 29.5 | 0.606 | 0.1266 | 5.7 |
| 54 | 15.01 | 29.1 | 0.824 | 0.1426 | 9.3 |
| 55 | 15.25 | 28.7 | 0.662 | 0.1307 | 5.9 |
| 56 | 15.48 | 28.3 | 0.591 | 0.1251 | 5.1 |
| 57 | 15.65 | 28.1 | 0.775 | 0.1162 | 9.3 |
| 58 | 15.83 | 27.8 | 0.815 | 0.1195 | 10.1 |
| 59 | 15.97 | 27.5 | 0.735 | 0.1150 | 8.3 |
| 60 | 16.10 | 27.3 | 0.624 | 0.1199 | 5.9 |
| 61 | 16.25 | 27.0 | 0.635 | 0.1176 | 6.0 |
| 62 | 16.37 | 26.8 | 0.511 | 0.1223 | 3.8 |
| 63 | 16.50 | 26.6 | 0.445 | 0.1257 | 2.9 |
| 64 | 16.60 | 26.4 | 0.400 | 0.1418 | 2.2 |
| 65 | 16.72 | 26.2 | 0.474 | 0.1413 | 2.7 |
| 66 | 16.87 | 26.0 | 0.537 | 0.1428 | 3.3 |
| 67 | 17.00 | 25.8 | 0.477 | 0.1478 | 2.5 |
| 68 | 17.19 | 25.5 | 0.588 | 0.1782 | 3.1 |
| 69 | 17.53 | 24.9 | 0.527 | 0.1979 | 2.2 |
| 70 | 17.70 | 24.6 | 0.597 | 0.1801 | 3.1 |
| 71 | 17.90 | 24.3 | 0.481 | 0.1783 | 2.1 |
| 72 | 18.03 | 24.1 | 0.414 | 0.1722 | 1.5 |
| 73 | 18.14 | 23.9 | 0.364 | 0.1813 | 1.1 |
| 74 | 18.31 | 23.6 | 0.349 | 0.2469 | 0.8 |
| 75 | 18.59 | 23.2 | 0.379 | 0.2109 | 1.0 |
| 76 | 19.13 | 22.3 | 0.172 | 0.2334 | 0.2 |
| 77 | 19.39 | 21.9 | 0.333 | 0.2744 | 0.5 |
| 78 | 19.99 | 21.0 | 0.533 | 0.0980 | 3.7 |
| 79 | 20.38 | 20.4 | 0.476 | 0.1644 | 2.9 |
| 80 | 20.65 | 19.9 | 0.571 | 0.1729 | 3.9 |
| 81 | 20.85 | 19.7 | 0.588 | 0.1563 | 3.2 |
| 82 | 21.02 | 19.4 | 0.629 | 0.1858 | 3.6 |
| 83 | 22.52 | 17.3 | 0.394 | 0.4424 | 0.4 |
| 84 | 22.64 | 17.1 | 0.419 | 0.4469 | 0.4 |
| 85 | 24.27 | 14.9 | 0.355 | 0.1461 | 0.8 |
| 86 | 25.38 | 13.6 | 0.424 | 0.1601 | 1.0 |
| 87 | 28.55 | 10.2 | 0.466 | 0.2637 | 0.5 |
| 88 | 28.95 | 9.8 | 1.045 | 0.2241 | 3.4 |
| 89 | 30.45 | 8.5 | 0.603 | 0.1702 | 1.4 |
| 90 | 31.34 | 7.8 | 0.388 | 0.4313 | 0.2 |

The heat capacity comes to 2.86 MJ/(m³ K), and the last column to 14.1 W/(m K). The mean mode moves at 0.89 km/s and has a width of 0.10 THz, against a mean spacing between branches of 31.52/90 = 0.35 THz. Weighted by the particle conductivity, the median speed is 3.76 km/s, the median lifetime 22 ps and the median mean free path 95 nm.

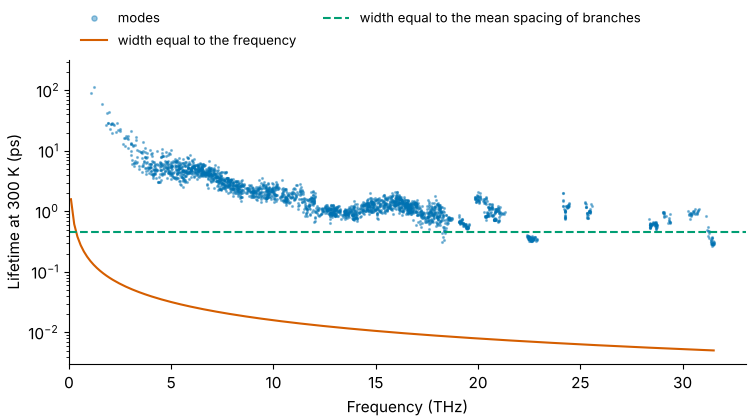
The lifetimes at 300 K of 2,500 modes of S32, picked at random from the mesh's distinct wave vectors. Modes below the dashed line overlap their neighbours, as do some above it where branches crowd. Below the solid line a mode would hardly oscillate, and none of those drawn lies there.

#### The conductivity

Conductivities are in W/(m K). x, y and z are the Cartesian axes in which the conventional cell's unit vectors are a = (1.000, 0.000, 0.000), b = (−0.406, 0.914, 0.000), c = (−0.170, −0.298, 0.939).

| T (K) | xx | yy | zz | yz | xz | xy | Mean as particles | Mean between branches | Mean in total | Width ÷ frequency, capped at 100%, mean by heat capacity |
| --- | --- | --- | --- | --- | --- | --- | --- | --- | --- | --- |
| 50 | 418.874 | 344.903 | 310.778 | −24.568 | 22.037 | −40.321 | 358.176 | 0.009 | 358.185 | 0.0% |
| 100 | 103.836 | 74.375 | 75.507 | −10.460 | 2.573 | −10.361 | 84.506 | 0.067 | 84.573 | 0.1% |
| 150 | 49.734 | 34.723 | 36.299 | −5.451 | 0.891 | −5.005 | 40.081 | 0.171 | 40.252 | 0.3% |
| 200 | 31.398 | 21.647 | 22.917 | −3.560 | 0.469 | −3.162 | 25.039 | 0.282 | 25.321 | 0.5% |
| 300 | 18.116 | 12.307 | 13.229 | −2.124 | 0.220 | −1.807 | 14.094 | 0.457 | 14.551 | 0.8% |
| 400 | 13.012 | 8.768 | 9.515 | −1.552 | 0.142 | −1.283 | 9.864 | 0.567 | 10.432 | 1.1% |
| 500 | 10.322 | 6.925 | 7.562 | −1.246 | 0.107 | −1.007 | 7.630 | 0.639 | 8.270 | 1.4% |
| 600 | 8.652 | 5.791 | 6.351 | −1.053 | 0.087 | −0.835 | 6.242 | 0.690 | 6.931 | 1.7% |
| 750 | 7.059 | 4.721 | 5.200 | −0.868 | 0.069 | −0.672 | 4.918 | 0.742 | 5.660 | 2.1% |
| 900 | 6.031 | 4.039 | 4.461 | −0.749 | 0.059 | −0.566 | 4.065 | 0.778 | 4.844 | 2.5% |

At 300 K the principal values are 10.4, 14.5 and 18.8, and the terms between branches give 3% of the mean. From 300 to 600 K the mean goes as T to the power −1.07, where particles with a classical heat capacity would give −1. The value at 50 K hangs on few modes, and is the least sure.

With the heat capacity C, the mean conductivity gives the diffusivity κ/C, which sets how fast a change of temperature spreads, and the effusivity √(κC), which sets how much heat a surface takes up.

| T (K) | κ (W/(m K)) | C (MJ/(m³ K)) | Diffusivity (mm²/s) | Effusivity (W √s/(m² K)) |
| --- | --- | --- | --- | --- |
| 100 | 84.6 | 0.833 | 102 | 8390 |
| 300 | 14.6 | 2.86 | 5.09 | 6450 |
| 600 | 6.93 | 3.72 | 1.86 | 5080 |

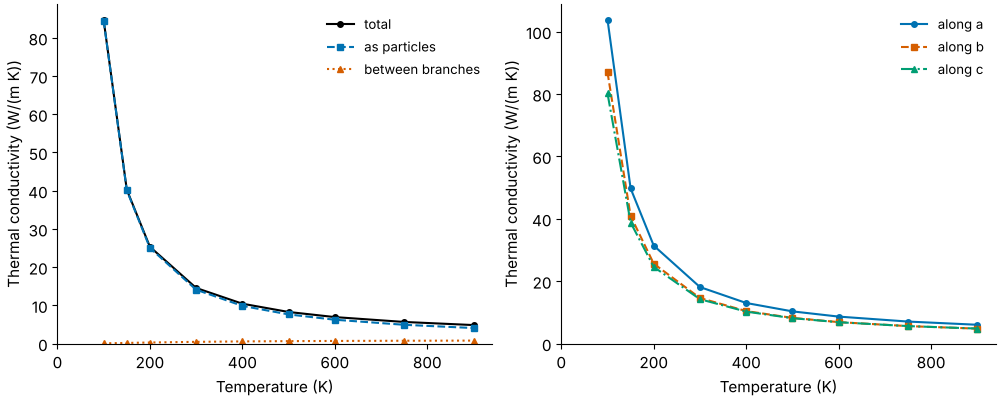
The lattice's thermal conductivity of S32, from the first run (on a mesh, with Lorentzian lines), as the mean over directions with its two parts (left), and in total along the conventional cell's axes (right).

#### Which phonons carry it

| Frequency (THz) | Particle conductivity at 300 K (mW/(m K)) |
| --- | --- |
| 0.00 to 1.58 | 2916.6 |
| 1.58 to 3.15 | 6554.4 |
| 3.15 to 4.73 | 2461.1 |
| 4.73 to 6.31 | 1084.1 |
| 6.31 to 7.88 | 533.1 |
| 7.88 to 9.46 | 173.7 |
| 9.46 to 11.03 | 156.0 |
| 11.03 to 12.61 | 42.0 |
| 12.61 to 14.19 | 32.5 |
| 14.19 to 15.76 | 50.3 |
| 15.76 to 17.34 | 52.1 |
| 17.34 to 18.92 | 12.0 |
| 18.92 to 20.49 | 7.4 |
| 20.49 to 22.07 | 10.5 |
| 22.07 to 23.64 | 0.8 |
| 23.64 to 25.22 | 0.8 |
| 25.22 to 26.80 | 1.0 |
| 26.80 to 28.37 | 0.0 |
| 28.37 to 29.95 | 3.9 |
| 29.95 to 31.53 | 1.6 |

| Mean free path up to (nm) | Share of the particle conductivity |
| --- | --- |
| 0.96 | 0.7% |
| 1.9 | 2.1% |
| 3.9 | 4.7% |
| 7.7 | 10.3% |
| 15 | 18.0% |
| 31 | 26.1% |
| 62 | 40.8% |
| 124 | 60.6% |
| 247 | 75.1% |
| 495 | 94.7% |

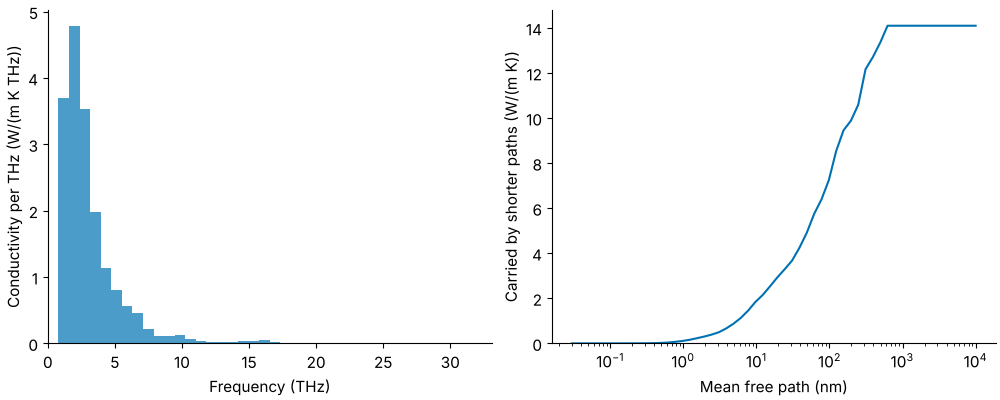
Which phonons of S32 carry the particle part of the conductivity at 300 K, by frequency (left) and accumulated over mean free path (right). Half of it comes from under 2.4 THz, and half from paths shorter than 95 nm.

Walls a distance L apart add a rate of about v/L to each mode. This is the mean conductivity with them, taking the terms between branches as unchanged, beside that of an isotopically pure crystal.

| T (K) | Large crystal | L = 10 nm | L = 30 nm | L = 100 nm | L = 1,000 nm | No isotopes |
| --- | --- | --- | --- | --- | --- | --- |
| 100 | 84.6 | 2.84 | 6.65 | 14.9 | 46.0 | 94.4 |
| 300 | 14.6 | 3.25 | 5.29 | 8.16 | 12.9 | 14.9 |
| 600 | 6.93 | 2.69 | 3.79 | 5.09 | 6.60 | 6.99 |

#### Convergence

At 300 K, as means over directions in W/(m K):

| Run | Wave vectors | Range of the constants (Å) | As particles | Between branches | Total |
| --- | --- | --- | --- | --- | --- |
| Main | 168 | 4.77 | 14.094 | 0.457 | 14.551 |
| Coarser mesh | 60 | 4.77 | 12.366 | 0.447 | 12.814 |
| Coarser mesh and shorter range | 60 | 3.91 | 11.957 | 0.449 | 12.406 |

The runs' differences give an error bar on the mean at 300 K. Where the finer mesh gives more, what a mesh misses is taken to go as its spacing.

| Source | Arithmetic | Change (W/(m K)) |
| --- | --- | --- |
| Mesh, carried on to an endless one | (14.551 − 12.814)/(∛(168/60) − 1) | 4.242 |
| Range of the constants | 12.406 − 12.814 | −0.408 |

The root of the sum of their squares is 4.262 W/(m K).

A finite mesh misses the longest sound waves, and relaxation times treat collisions that keep the crystal momentum as if they resisted the flow. Both tend to make the value too low, and leaving out four-phonon scattering and defects makes it too high.

### The polymorph's values

At 300 K the mean is 15 ± 4 W/(m K). That bar is the mean's alone, and covers the mesh and the range of the third-order constants, but those constants weren't tested against DFT for S32. It doesn't cover the harmonic supercell's size, four-phonon scattering, the shift of frequencies with temperature or defects, which may matter more.

At 300 K S32 conducts 18.1, 14.6 and 14.2 W/(m K) along its conventional axes a, b and c. Half of its particle part comes from mean free paths under 95 nm, and grains of 30 nm would bring the mean down to 5.29 W/(m K).

In S32 a coarser mesh changes the value at 300 K by −12%, so it isn't converged to better than that. The potential has no spins, so magnetic order, its heat capacity and its coupling to the lattice are left out. No separate long-range electric term is added to the phonons, so the splitting of longitudinal from transverse optical modes is missing at Γ and rough near it. The values are for a perfect crystal, and assume that the phase survives at each temperature.



## Inelastic neutron scattering of polymorph S32

The phonons here are calculated in the learned interatomic potential that was used for the structure search.

A neutron that creates a phonon loses that phonon's energy, so the scattering at each momentum transfer Q maps the spectrum. For one mode of angular frequency ω and eigenvector e, the strength is |Σ b·exp(−Q·U·Q/2)·(Q·e)/√m|²·(n + 1)·ħ/(2ω). Σ runs over the primitive cell's N atoms, b is the natural element's coherent scattering length in pymatgen's table, U the atom's mean square displacement, m its mass and n the mode's occupation. The dynamical matrix is taken at Q with the atoms' positions in its phases, so e already holds the phase factor through which the atoms interfere. S(Q, E) is the sum of the strengths in an energy bin, averaged over the directions of Q, and divided by N and by the bin's width. Modes under 0.1 THz are left out.

### Polymorph S32

The phonons are the learned potential's, from a supercell of 3570 atoms. In each of 40 shells of Q, 0.25 1/Å thick, 100 vectors were drawn at random. The table gives S(Q, E) in thousandths of fm² per meV and atom, averaged over ranges of Q in 1/Å. Empty rows are skipped. Below the optical modes the scattering comes from few of the vectors, and is the least sure. Warming fills the low modes, but its thermal factor also weakens every one-phonon line, so the warm spectrum can lie under the cold one at high energies.

| Energy (meV) | 20 K, Q 0 to 2 | 20 K, Q 2 to 4 | 20 K, Q 4 to 6 | 20 K, Q 6 to 8 | 20 K, Q 8 to 10 | 300 K, Q 2 to 10 |
| --- | --- | --- | --- | --- | --- | --- |
| 0.0 to 2.6 | 0.0 | 0.0 | 0.8 | 1.1 | 0.8 | 5.6 |
| 2.6 to 5.2 | 0.1 | 1.6 | 2.6 | 5.3 | 8.7 | 26.8 |
| 5.2 to 7.8 | 0.1 | 2.1 | 6.9 | 12.6 | 18.9 | 40.2 |
| 7.8 to 10.4 | 0.2 | 4.3 | 8.5 | 20.3 | 22.0 | 42.2 |
| 10.4 to 13.0 | 0.2 | 5.2 | 11.8 | 22.7 | 32.6 | 44.8 |
| 13.0 to 15.6 | 0.4 | 7.1 | 17.3 | 32.4 | 42.1 | 52.3 |
| 15.6 to 18.3 | 0.5 | 9.0 | 20.5 | 45.4 | 67.6 | 66.1 |
| 18.3 to 20.9 | 0.6 | 8.5 | 22.1 | 47.3 | 68.9 | 62.0 |
| 20.9 to 23.5 | 0.7 | 10.9 | 25.5 | 53.8 | 76.1 | 65.0 |
| 23.5 to 26.1 | 0.7 | 9.6 | 22.0 | 46.4 | 70.9 | 54.7 |
| 26.1 to 28.7 | 0.8 | 8.8 | 21.9 | 44.4 | 70.4 | 50.6 |
| 28.7 to 31.3 | 0.9 | 8.0 | 19.5 | 39.7 | 60.3 | 42.1 |
| 31.3 to 33.9 | 1.1 | 8.8 | 21.3 | 42.2 | 65.5 | 43.4 |
| 33.9 to 36.5 | 0.7 | 4.8 | 12.9 | 26.3 | 38.5 | 25.1 |
| 36.5 to 39.1 | 0.7 | 6.6 | 17.5 | 31.6 | 48.5 | 30.3 |
| 39.1 to 41.7 | 0.7 | 7.9 | 20.9 | 39.3 | 55.1 | 34.9 |
| 41.7 to 44.3 | 0.7 | 7.1 | 18.0 | 32.4 | 49.6 | 29.7 |
| 44.3 to 46.9 | 0.5 | 5.2 | 14.1 | 24.6 | 37.9 | 22.2 |
| 46.9 to 49.5 | 1.0 | 5.5 | 18.2 | 29.4 | 45.9 | 26.6 |
| 49.5 to 52.1 | 0.5 | 4.9 | 12.3 | 24.4 | 36.9 | 20.8 |
| 52.1 to 54.8 | 1.2 | 8.9 | 24.6 | 42.8 | 68.6 | 37.7 |
| 54.8 to 57.4 | 0.6 | 6.1 | 16.4 | 28.6 | 42.6 | 24.1 |
| 57.4 to 60.0 | 0.7 | 6.6 | 18.4 | 32.5 | 51.5 | 27.8 |
| 60.0 to 62.6 | 1.2 | 8.5 | 24.9 | 43.4 | 66.6 | 36.2 |
| 62.6 to 65.2 | 1.0 | 7.4 | 20.5 | 36.7 | 53.1 | 29.4 |
| 65.2 to 67.8 | 1.5 | 10.2 | 28.6 | 44.9 | 74.9 | 39.3 |
| 67.8 to 70.4 | 2.0 | 11.3 | 29.7 | 55.7 | 88.5 | 45.4 |
| 70.4 to 73.0 | 1.1 | 5.6 | 14.8 | 26.6 | 41.9 | 21.7 |
| 73.0 to 75.6 | 1.8 | 8.2 | 23.4 | 39.2 | 66.5 | 33.2 |
| 75.6 to 78.2 | 0.8 | 3.1 | 9.6 | 15.2 | 24.4 | 12.7 |
| 78.2 to 80.8 | 1.0 | 4.0 | 10.0 | 19.2 | 29.3 | 15.1 |
| 80.8 to 83.4 | 0.3 | 1.6 | 4.7 | 8.4 | 12.9 | 6.6 |
| 83.4 to 86.0 | 0.7 | 4.1 | 11.6 | 18.8 | 31.9 | 15.9 |
| 86.0 to 88.6 | 0.6 | 2.8 | 7.7 | 15.2 | 21.0 | 11.1 |
| 91.3 to 93.9 | 0.5 | 3.0 | 7.1 | 13.6 | 20.4 | 10.3 |
| 93.9 to 96.5 | 0.1 | 0.5 | 1.5 | 2.6 | 4.6 | 2.1 |
| 99.1 to 101.7 | 0.2 | 1.8 | 4.2 | 7.4 | 13.2 | 6.2 |
| 104.3 to 106.9 | 0.3 | 1.3 | 3.8 | 7.4 | 12.3 | 5.8 |
| 114.7 to 117.3 | 0.0 | 0.1 | 0.1 | 0.0 | 0.1 | 0.1 |
| 117.3 to 119.9 | 0.3 | 2.1 | 3.9 | 10.2 | 13.6 | 6.9 |
| 119.9 to 122.5 | 0.1 | 0.8 | 1.2 | 2.9 | 3.9 | 2.0 |
| 122.5 to 125.1 | 0.0 | 0.0 | 0.1 | 0.1 | 0.1 | 0.1 |
| 125.1 to 127.8 | 0.1 | 1.4 | 2.6 | 6.0 | 7.7 | 4.1 |
| 127.8 to 130.4 | 0.2 | 1.3 | 2.2 | 6.0 | 7.5 | 3.9 |
| 130.4 to 133.0 | 0.0 | 0.0 | 0.0 | 0.0 | 0.0 | 0.0 |

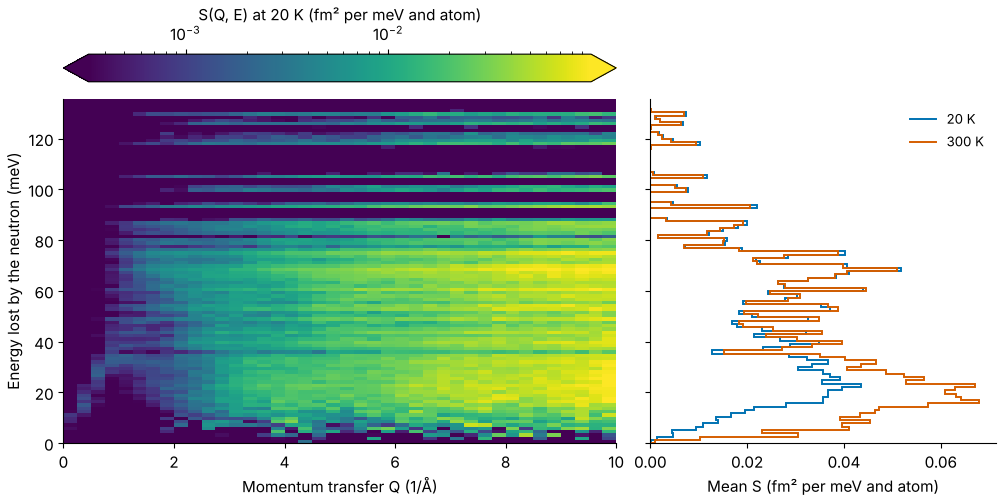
The coherent one-phonon scattering by a powder of S32 at 20 K (left, on a logarithmic scale), and its mean over Q from 2 to 10 1/Å at two temperatures (right). The speckle comes from sampling 100 vectors in each shell of Q.

These are the peaks of the mean spectrum at 20 K. A peak is a bin, 1.30 meV wide, that stands over three combined standard errors above the dip between it and any higher one. The search starts after the first bin that lies wholly above 0.1 THz, and at most the ten highest are listed.

| Energy (meV) | THz | S (fm² per meV and atom) | Standard error of S over ten batches of directions |
| --- | --- | --- | --- |
| 22.8 | 5.52 | 0.0436 | ±0.0015 |
| 31.9 | 7.72 | 0.0366 | ±0.0009 |
| 39.8 | 9.61 | 0.0347 | ±0.0006 |
| 43.7 | 10.56 | 0.0321 | ±0.0011 |
| 48.9 | 11.82 | 0.0326 | ±0.0011 |
| 52.8 | 12.77 | 0.0371 | ±0.0010 |
| 58.0 | 14.03 | 0.0303 | ±0.0010 |
| 60.6 | 14.66 | 0.0440 | ±0.0008 |
| 68.4 | 16.55 | 0.0518 | ±0.0009 |
| 75.0 | 18.12 | 0.0403 | ±0.0005 |

### Limits

The bars cover the sampling alone. Incoherent scattering, absorption, scattering by several phonons and the modes' widths are left out, as is which Q and E an instrument can reach. No separate long-range electric term is added to the phonons, so the splitting of longitudinal from transverse optical modes is missing at Γ and rough near it. The potential has no spins, and magnetic scattering is left out.

## Powder patterns and thermal motion of polymorph S32

DFT here is VASP in r²SCAN+rVV10.

The phonons here are calculated in the learned interatomic potential that was used for the structure search.

A powder pattern is how a laboratory would recognise the phase. The lines' places follow from the cell by Bragg's law, λ = 2d sin θ, and their strengths from the structure factor F = Σ f·exp(−2π² g·U·g)·exp(2πi g·r), summed over the atoms. Here g is the reciprocal vector of length 1/d, r an atom's place, U its tensor of mean square displacements, and f its scattering strength. For X-rays f starts at the atomic number and falls with sin θ/λ, and for neutrons it's a fixed length, which doesn't grow with the atomic number. Both come from standard tables for neutral, natural atoms. The wavelength is set to λ = 1.5406 Å (copper Kα₁) throughout.

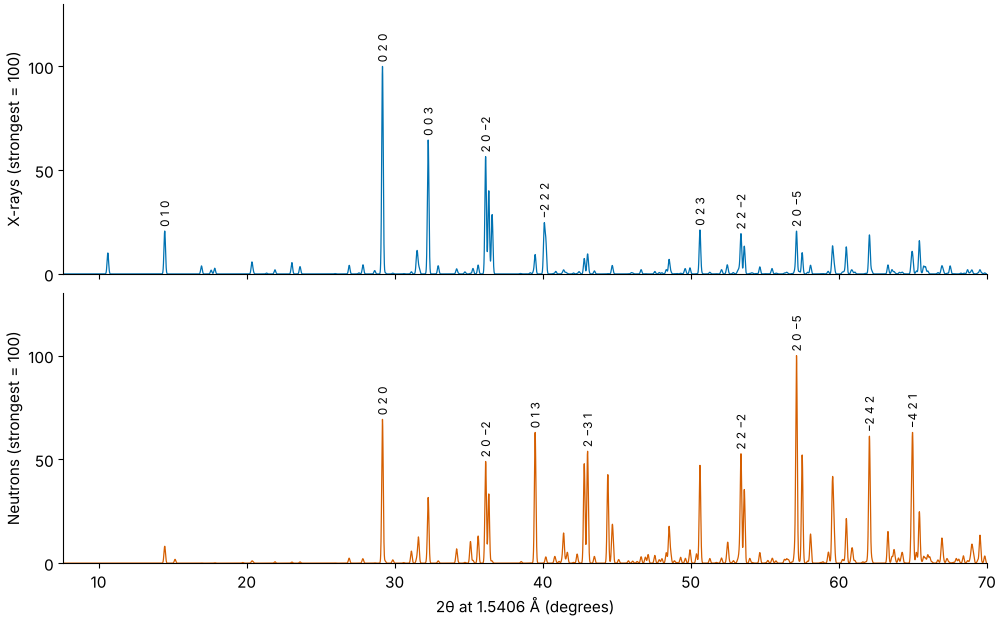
The calculated powder pattern of S32, for X-rays (top) and neutrons (bottom). Lines are given a full width of 0.12°, and some strong peaks are labelled, in the conventional cell of S32, by the reflection that adds the most at their top.

### Polymorph S32

DFT's static cell, in P-1, has a = 5.717, b = 6.996 and c = 8.824 Å, with α = 101.8°, β = 99.7° and γ = 114.0°. The thermal strain comes from the learned potential's phonons in twelve strained cells. To first order it is the elastic compliance times Σ E·γ/V, where E is a mode's energy with its zero-point part, γ its Grüneisen tensor and V the volume. At 300 K that gives 0.32%, 0.28% and 0.27% along a, b and c. The cell then has a = 5.735, b = 7.016 and c = 8.847 Å, with α = 101.7°, β = 99.7° and γ = 113.9°, which is 1.0% larger in volume. The fractional coordinates are left as DFT's.

#### Thermal motion

An atom of mass m has U = Σ E·e·e*/(m·ω²), averaged over the mesh's wave vectors and summed over the branches, where E is a mode's energy with its zero-point part and e the atom's part of its eigenvector. These come from the learned potential's harmonic phonons, on a mesh of 10×8×6. A finite mesh misses a little of the longest waves' motion. At 300 K the distinct sites have the following, in Å², with B = 8π²U for the mean.

| Element and Wyckoff letter | x | y | z | Least U | Middle | Greatest | Mean U | B |
| --- | --- | --- | --- | --- | --- | --- | --- | --- |
| O i | 0.9615 | 0.9923 | 0.3487 | 0.0025 | 0.0036 | 0.0063 | 0.0041 | 0.32 |
| O i | 0.4565 | 0.0014 | 0.3565 | 0.0025 | 0.0036 | 0.0065 | 0.0042 | 0.33 |
| O i | 0.5621 | 0.6657 | 0.4299 | 0.0035 | 0.0038 | 0.0046 | 0.0040 | 0.31 |
| O i | 0.1184 | 0.3243 | 0.2592 | 0.0032 | 0.0040 | 0.0052 | 0.0041 | 0.33 |
| O i | 0.5941 | 0.3418 | 0.2368 | 0.0032 | 0.0036 | 0.0042 | 0.0036 | 0.29 |
| O i | 0.0662 | 0.6613 | 0.4311 | 0.0036 | 0.0037 | 0.0045 | 0.0039 | 0.31 |
| O i | 0.7187 | 0.9961 | 0.0919 | 0.0028 | 0.0039 | 0.0057 | 0.0041 | 0.33 |
| O i | 0.2106 | 0.6811 | 0.0748 | 0.0030 | 0.0036 | 0.0038 | 0.0035 | 0.27 |
| O i | 0.2729 | 0.3643 | 0.9184 | 0.0034 | 0.0039 | 0.0053 | 0.0042 | 0.33 |
| P i | 0.0048 | 0.0527 | 0.1929 | 0.0022 | 0.0022 | 0.0043 | 0.0029 | 0.23 |
| Cr i | 0.7437 | 0.0013 | 0.4953 | 0.0023 | 0.0024 | 0.0036 | 0.0028 | 0.22 |
| Ga i | 0.7328 | 0.4812 | 0.4800 | 0.0026 | 0.0034 | 0.0052 | 0.0037 | 0.30 |
| Ru i | 0.9363 | 0.4957 | 0.1703 | 0.0020 | 0.0021 | 0.0023 | 0.0021 | 0.17 |
| Ru i | 0.5959 | 0.4856 | 0.8351 | 0.0021 | 0.0022 | 0.0026 | 0.0023 | 0.18 |
| Ru i | 0.6453 | 0.9887 | 0.8596 | 0.0019 | 0.0021 | 0.0024 | 0.0021 | 0.17 |

| T (K) | Mean U of O | Mean U of P | Mean U of Cr | Mean U of Ga | Mean U of Ru |
| --- | --- | --- | --- | --- | --- |
| 0 | 0.0024 | 0.0014 | 0.0012 | 0.0013 | 0.0008 |
| 100 | 0.0026 | 0.0017 | 0.0014 | 0.0017 | 0.0010 |
| 200 | 0.0032 | 0.0022 | 0.0020 | 0.0026 | 0.0016 |
| 300 | 0.0040 | 0.0029 | 0.0028 | 0.0037 | 0.0022 |
| 400 | 0.0049 | 0.0037 | 0.0036 | 0.0049 | 0.0029 |
| 600 | 0.0068 | 0.0053 | 0.0052 | 0.0072 | 0.0042 |
| 900 | 0.0099 | 0.0077 | 0.0077 | 0.0107 | 0.0062 |

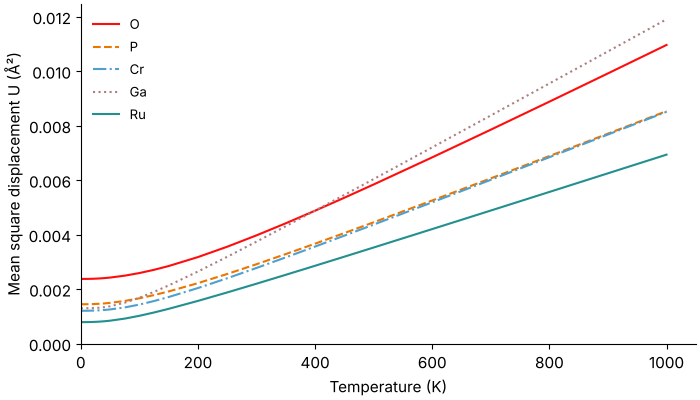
The harmonic mean square displacement along one direction in S32, averaged over directions and over each element's atoms. What remains at 0 K is zero-point motion.

#### The strongest X-ray line, worked through

For 0 2 0, d = 3.0580 Å, so 2θ = 29.18° and sin θ/λ = 0.1635 per Å. Each element's sum is over its atoms in the calculated cell of 30, and holds their phases and thermal factors.

| Element | f (electrons) | Sum, real part | Imaginary part |
| --- | --- | --- | --- |
| O | 6.24 | 0.527 | 0.000 |
| P | 11.25 | 1.563 | 0.000 |
| Cr | 19.54 | 1.984 | 0.000 |
| Ga | 26.25 | 1.925 | 0.000 |
| Ru | 37.18 | 5.914 | 0.000 |

Adding f times each sum gives |F| = 330.1 electrons. The line's strength is |F|² times the number of equivalent reflections, 2, times the Lorentz and polarisation factor (1 + cos²2θ)/(sin²θ·cos θ) = 28.7. Neutrons have the same form without the factor 1 + cos²2θ.

#### Lines

From 2θ = 3.1° to 70°, 149 distinct reflections reach 1% of the strongest for X-rays or for neutrons. Reflections that overlap are listed apart.

| h k l | d (Å) | 2θ (°) | Equivalents | X-ray F (electrons) | X-ray strength (strongest = 100) | Neutron F (fm) | Neutron strength (strongest = 100) |
| --- | --- | --- | --- | --- | --- | --- | --- |
| 0 0 1 | 8.3165 | 10.63 | 2 | 37.0 | 10.1 | 0.2 | 0.0 |
| 0 1 0 | 6.1160 | 14.47 | 2 | 72.5 | 20.7 | 12.8 | 8.2 |
| 0 1 −1 | 5.8364 | 15.17 | 2 | 1.4 | 0.0 | 6.4 | 1.8 |
| 1 −1 0 | 5.2255 | 16.95 | 2 | 36.9 | 3.9 | 1.5 | 0.1 |
| 1 0 0 | 5.0328 | 17.61 | 2 | 26.3 | 1.8 | 1.1 | 0.0 |
| 1 0 −1 | 4.9659 | 17.85 | 2 | 32.8 | 2.8 | 2.5 | 0.2 |
| 1 −1 1 | 4.3588 | 20.36 | 2 | 52.7 | 5.4 | 6.0 | 0.9 |
| 0 1 1 | 4.3426 | 20.43 | 2 | 23.5 | 1.1 | 4.4 | 0.5 |
| 0 1 −2 | 4.0523 | 21.92 | 2 | 34.6 | 2.0 | 5.5 | 0.7 |
| 1 0 1 | 3.8540 | 23.06 | 2 | 60.2 | 5.5 | 5.2 | 0.5 |
| 1 0 −2 | 3.7651 | 23.61 | 2 | 49.6 | 3.5 | 5.5 | 0.6 |
| −1 1 2 | 3.3086 | 26.93 | 2 | 14.0 | 0.2 | 12.8 | 2.4 |
| 1 −2 1 | 3.3076 | 26.93 | 2 | 60.1 | 3.9 | 0.4 | 0.0 |
| 1 −1 2 | 3.2016 | 27.84 | 2 | 31.1 | 1.0 | 10.0 | 1.4 |
| 0 2 −1 | 3.1989 | 27.87 | 2 | 58.9 | 3.5 | 7.6 | 0.8 |
| 1 1 −2 | 3.1129 | 28.65 | 2 | 41.3 | 1.6 | 3.3 | 0.1 |
| 0 2 0 | 3.0580 | 29.18 | 2 | 330.1 | 100.0 | 73.9 | 69.5 |
| 0 1 2 | 3.0396 | 29.36 | 2 | 24.8 | 0.6 | 8.9 | 1.0 |
| −1 2 1 | 2.9884 | 29.87 | 2 | 20.9 | 0.4 | 11.4 | 1.6 |
| 0 1 −3 | 2.8706 | 31.13 | 2 | 36.3 | 1.1 | 22.7 | 5.8 |
| 1 0 2 | 2.8388 | 31.49 | 2 | 91.7 | 6.6 | 13.2 | 1.9 |
| 1 −2 2 | 2.8341 | 31.54 | 2 | 89.0 | 6.2 | 5.6 | 0.3 |
| −2 1 1 | 2.8285 | 31.61 | 2 | 38.0 | 1.1 | 33.3 | 12.2 |
| 2 −1 0 | 2.8231 | 31.67 | 2 | 52.9 | 2.2 | 6.2 | 0.4 |
| 0 0 3 | 2.7722 | 32.27 | 2 | 295.2 | 64.5 | 54.7 | 31.5 |
| 1 1 1 | 2.7168 | 32.94 | 2 | 74.7 | 3.9 | 10.4 | 1.1 |
| 2 0 −1 | 2.6207 | 34.19 | 2 | 60.9 | 2.4 | 26.8 | 6.8 |
| −2 1 2 | 2.5530 | 35.12 | 2 | 23.6 | 0.3 | 34.1 | 10.4 |
| 2 −1 1 | 2.5411 | 35.29 | 2 | 65.9 | 2.6 | 12.2 | 1.3 |
| −2 2 1 | 2.5170 | 35.64 | 2 | 84.7 | 4.3 | 37.5 | 12.3 |
| −1 1 3 | 2.4838 | 36.13 | 2 | 65.8 | 2.5 | 5.3 | 0.2 |
| 2 0 −2 | 2.4829 | 36.15 | 2 | 306.1 | 54.1 | 75.7 | 48.9 |
| 2 −2 1 | 2.4689 | 36.36 | 2 | 265.1 | 40.1 | 62.9 | 33.4 |
| −1 2 2 | 2.4571 | 36.54 | 2 | 56.4 | 1.8 | 8.8 | 0.6 |
| 0 2 −3 | 2.4540 | 36.59 | 2 | 220.8 | 27.4 | 8.8 | 0.6 |
| 1 −3 0 | 2.2863 | 39.38 | 2 | 47.4 | 1.1 | 2.8 | 0.1 |
| 0 1 3 | 2.2800 | 39.49 | 2 | 139.7 | 9.3 | 93.2 | 63.2 |
| −2 2 2 | 2.2467 | 40.10 | 2 | 223.3 | 22.9 | 2.1 | 0.0 |
| 2 0 1 | 2.2408 | 40.21 | 2 | 182.9 | 15.3 | 20.7 | 3.0 |
| 1 −3 2 | 2.2091 | 40.81 | 2 | 6.0 | 0.0 | 20.8 | 3.0 |
| 1 2 0 | 2.2054 | 40.89 | 2 | 52.7 | 1.2 | 9.9 | 0.7 |
| 1 0 3 | 2.1834 | 41.32 | 2 | 26.1 | 0.3 | 16.2 | 1.8 |
| 2 −2 2 | 2.1794 | 41.40 | 2 | 26.8 | 0.3 | 15.6 | 1.6 |
| 0 1 −4 | 2.1784 | 41.42 | 2 | 36.8 | 0.6 | 37.9 | 9.6 |
| −2 1 3 | 2.1781 | 41.42 | 2 | 49.9 | 1.1 | 21.8 | 3.2 |
| 0 2 2 | 2.1713 | 41.56 | 2 | 42.7 | 0.8 | 13.7 | 1.3 |
| 2 −1 2 | 2.1658 | 41.67 | 2 | 21.2 | 0.2 | 27.8 | 5.1 |
| 2 1 −1 | 2.1335 | 42.33 | 2 | 22.2 | 0.2 | 26.1 | 4.4 |
| 2 −3 0 | 2.1273 | 42.46 | 2 | 52.5 | 1.1 | 5.1 | 0.2 |
| 2 1 −2 | 2.1108 | 42.81 | 2 | 133.3 | 7.0 | 86.6 | 47.2 |
| 2 −3 1 | 2.1003 | 43.03 | 2 | 154.3 | 9.3 | 92.9 | 53.9 |
| 0 0 4 | 2.0791 | 43.49 | 2 | 61.8 | 1.5 | 23.0 | 3.3 |
| 0 3 0 | 2.0387 | 44.40 | 2 | 20.4 | 0.2 | 85.0 | 42.7 |
| 0 2 −4 | 2.0261 | 44.69 | 2 | 91.3 | 3.0 | 46.5 | 12.6 |
| −2 3 1 | 2.0238 | 44.75 | 2 | 40.3 | 0.6 | 37.9 | 8.4 |
| −1 2 3 | 2.0072 | 45.13 | 2 | 1.0 | 0.0 | 17.3 | 1.7 |
| 1 −3 3 | 1.9800 | 45.79 | 2 | 18.2 | 0.1 | 14.2 | 1.1 |
| 0 3 −3 | 1.9455 | 46.65 | 2 | 79.3 | 2.1 | 23.8 | 3.1 |
| −2 2 3 | 1.9342 | 46.94 | 2 | 19.3 | 0.1 | 23.2 | 2.9 |
| 2 0 2 | 1.9270 | 47.12 | 2 | 11.1 | 0.0 | 27.9 | 4.2 |
| 1 −1 4 | 1.9098 | 47.57 | 2 | 61.9 | 1.2 | 26.7 | 3.7 |
| 1 −2 4 | 1.8985 | 47.87 | 2 | 47.3 | 0.7 | 17.9 | 1.7 |
| −3 1 1 | 1.8918 | 48.06 | 2 | 43.1 | 0.6 | 20.5 | 2.2 |
| −3 2 1 | 1.8809 | 48.35 | 2 | 82.3 | 2.0 | 30.4 | 4.7 |
| 3 −2 0 | 1.8741 | 48.54 | 2 | 152.2 | 6.9 | 58.5 | 17.3 |
| 2 −2 3 | 1.8701 | 48.65 | 2 | 62.6 | 1.2 | 30.1 | 4.6 |
| 1 2 −4 | 1.8611 | 48.90 | 2 | 19.6 | 0.1 | 15.1 | 1.1 |
| 3 −1 0 | 1.8465 | 49.31 | 2 | 33.1 | 0.3 | 19.1 | 1.8 |
| −1 3 2 | 1.8462 | 49.32 | 2 | 2.5 | 0.0 | 14.5 | 1.0 |
| 2 1 1 | 1.8352 | 49.63 | 2 | 85.3 | 2.1 | 17.7 | 1.5 |
| 2 −1 3 | 1.8245 | 49.95 | 2 | 102.4 | 2.9 | 36.4 | 6.4 |
| 0 1 4 | 1.8095 | 50.39 | 2 | 20.0 | 0.1 | 30.8 | 4.5 |
| 0 2 3 | 1.8017 | 50.62 | 2 | 279.4 | 21.2 | 100.0 | 47.2 |
| 3 −2 1 | 1.7799 | 51.29 | 2 | 55.2 | 0.8 | 22.0 | 2.2 |
| 2 −3 3 | 1.7544 | 52.09 | 2 | 83.2 | 1.8 | 20.4 | 1.9 |
| 0 1 −5 | 1.7434 | 52.44 | 2 | 71.1 | 1.3 | 21.2 | 2.0 |
| 1 −4 1 | 1.7425 | 52.47 | 2 | 70.3 | 1.2 | 18.1 | 1.5 |
| 3 0 −1 | 1.7418 | 52.49 | 2 | 74.5 | 1.4 | 25.9 | 3.0 |
| 0 3 −4 | 1.7410 | 52.52 | 2 | 34.5 | 0.3 | 33.8 | 5.1 |
| 1 2 2 | 1.7212 | 53.17 | 2 | 71.4 | 1.2 | 17.6 | 1.4 |
| 1 −4 2 | 1.7181 | 53.28 | 2 | 95.0 | 2.2 | 30.5 | 4.0 |
| 2 2 −2 | 1.7146 | 53.39 | 2 | 283.1 | 19.3 | 110.2 | 52.6 |
| 2 −4 1 | 1.7079 | 53.62 | 2 | 237.1 | 13.4 | 91.0 | 35.6 |
| 2 2 −1 | 1.6970 | 53.99 | 2 | 35.0 | 0.3 | 23.2 | 2.3 |
| 3 0 0 | 1.6776 | 54.67 | 2 | 122.3 | 3.4 | 35.0 | 5.1 |
| 3 0 −3 | 1.6553 | 55.47 | 2 | 71.5 | 1.1 | 12.1 | 0.6 |
| −3 2 3 | 1.6544 | 55.50 | 2 | 69.1 | 1.1 | 1.9 | 0.0 |
| 2 −4 2 | 1.6538 | 55.52 | 2 | 28.0 | 0.2 | 21.5 | 1.9 |
| 3 −2 2 | 1.6319 | 56.33 | 2 | 45.4 | 0.4 | 21.3 | 1.8 |
| −2 3 3 | 1.6280 | 56.48 | 2 | 46.9 | 0.5 | 18.3 | 1.3 |
| 2 1 2 | 1.6246 | 56.61 | 2 | 11.6 | 0.0 | 19.2 | 1.5 |
| −2 4 1 | 1.6138 | 57.02 | 2 | 79.3 | 1.3 | 38.0 | 5.6 |
| 2 0 −5 | 1.6106 | 57.15 | 2 | 315.9 | 20.6 | 160.4 | 100.0 |
| −1 3 3 | 1.6058 | 57.33 | 2 | 77.6 | 1.2 | 14.1 | 0.8 |
| 2 −2 4 | 1.6008 | 57.53 | 2 | 223.0 | 10.1 | 115.9 | 51.7 |
| 1 −2 5 | 1.5865 | 58.09 | 2 | 142.5 | 4.0 | 60.6 | 13.9 |
| −2 1 5 | 1.5575 | 59.28 | 2 | 56.1 | 0.6 | 24.8 | 2.3 |
| 2 2 −4 | 1.5565 | 59.33 | 2 | 13.9 | 0.0 | 26.6 | 2.6 |
| 0 4 −3 | 1.5507 | 59.57 | 2 | 246.2 | 11.4 | 93.4 | 31.8 |
| 2 −1 4 | 1.5494 | 59.63 | 2 | 129.0 | 3.1 | 61.8 | 13.9 |
| 2 −4 3 | 1.5479 | 59.69 | 2 | 77.1 | 1.1 | 40.8 | 6.1 |
| 2 −3 4 | 1.5479 | 59.69 | 2 | 115.4 | 2.5 | 40.2 | 5.9 |
| 0 3 −5 | 1.5348 | 60.25 | 2 | 66.6 | 0.8 | 20.2 | 1.5 |
| 0 4 0 | 1.5290 | 60.50 | 2 | 226.6 | 9.3 | 58.4 | 12.1 |
| 3 −4 0 | 1.5286 | 60.52 | 2 | 124.0 | 2.8 | 41.2 | 6.0 |
| 1 1 4 | 1.5285 | 60.52 | 2 | 79.2 | 1.1 | 32.5 | 3.8 |
| 1 3 1 | 1.5211 | 60.85 | 2 | 90.9 | 1.5 | 30.1 | 3.2 |
| 0 2 4 | 1.5198 | 60.91 | 2 | 47.8 | 0.4 | 30.1 | 3.2 |
| 3 1 −1 | 1.5192 | 60.93 | 2 | 64.0 | 0.7 | 28.7 | 2.9 |
| 3 −4 1 | 1.5158 | 61.09 | 2 | 71.0 | 0.9 | 18.9 | 1.2 |
| 1 2 3 | 1.4959 | 61.99 | 2 | 47.5 | 0.4 | 25.4 | 2.2 |
| −2 4 2 | 1.4942 | 62.06 | 2 | 244.3 | 10.2 | 105.4 | 38.1 |
| 2 2 1 | 1.4938 | 62.08 | 2 | 221.4 | 8.4 | 82.5 | 23.3 |
| −3 4 1 | 1.4914 | 62.20 | 2 | 67.6 | 0.8 | 24.1 | 2.0 |
| 3 −2 3 | 1.4676 | 63.32 | 2 | 157.4 | 4.1 | 67.5 | 15.2 |
| 1 0 5 | 1.4620 | 63.59 | 2 | 113.1 | 2.1 | 30.5 | 3.1 |
| 0 4 −4 | 1.4591 | 63.73 | 2 | 81.2 | 1.1 | 43.2 | 6.2 |
| 3 1 0 | 1.4574 | 63.82 | 2 | 29.6 | 0.1 | 20.0 | 1.3 |
| 3 −3 3 | 1.4529 | 64.03 | 2 | 17.9 | 0.1 | 27.3 | 2.4 |
| 0 1 −6 | 1.4491 | 64.22 | 2 | 46.3 | 0.3 | 27.7 | 2.5 |
| 0 3 3 | 1.4475 | 64.30 | 2 | 67.6 | 0.7 | 35.9 | 4.2 |
| 0 2 −6 | 1.4353 | 64.92 | 2 | 218.7 | 7.4 | 86.6 | 24.1 |
| −4 2 1 | 1.4337 | 64.99 | 2 | 214.6 | 7.1 | 130.1 | 54.3 |
| 2 1 3 | 1.4289 | 65.24 | 2 | 96.2 | 1.4 | 36.7 | 4.3 |
| −2 2 5 | 1.4250 | 65.44 | 2 | 229.4 | 8.0 | 67.0 | 14.3 |
| 2 2 −5 | 1.4250 | 65.44 | 2 | 227.7 | 7.9 | 57.0 | 10.3 |
| 2 0 4 | 1.4194 | 65.73 | 2 | 154.8 | 3.6 | 31.7 | 3.2 |
| 2 −4 4 | 1.4171 | 65.86 | 2 | 148.4 | 3.3 | 27.2 | 2.3 |
| −4 2 2 | 1.4143 | 66.00 | 2 | 48.3 | 0.4 | 22.2 | 1.5 |
| −3 4 2 | 1.4140 | 66.02 | 2 | 60.5 | 0.5 | 24.2 | 1.8 |
| 4 −2 0 | 1.4116 | 66.15 | 2 | 3.3 | 0.0 | 30.5 | 2.9 |
| 2 3 −2 | 1.4012 | 66.70 | 2 | 67.2 | 0.7 | 22.3 | 1.5 |
| 2 −5 1 | 1.3970 | 66.93 | 2 | 78.7 | 0.9 | 23.7 | 1.7 |
| −4 1 1 | 1.3965 | 66.96 | 2 | 115.1 | 1.9 | 49.3 | 7.5 |
| −3 1 5 | 1.3960 | 66.98 | 2 | 52.2 | 0.4 | 18.6 | 1.1 |
| −4 3 1 | 1.3954 | 67.01 | 2 | 102.7 | 1.5 | 35.5 | 3.9 |
| 2 0 −6 | 1.3897 | 67.32 | 2 | 48.4 | 0.3 | 22.8 | 1.6 |
| 0 0 6 | 1.3861 | 67.52 | 2 | 164.1 | 3.8 | 2.5 | 0.0 |
| 1 −5 2 | 1.3787 | 67.94 | 2 | 10.2 | 0.0 | 27.3 | 2.2 |
| 2 3 −1 | 1.3759 | 68.09 | 2 | 8.8 | 0.0 | 19.8 | 1.2 |
| 2 1 −6 | 1.3701 | 68.42 | 2 | 17.6 | 0.0 | 34.4 | 3.5 |
| 3 −4 3 | 1.3652 | 68.70 | 2 | 121.2 | 2.0 | 18.7 | 1.0 |
| 4 −1 0 | 1.3608 | 68.95 | 2 | 16.0 | 0.0 | 26.0 | 2.0 |
| 1 −4 5 | 1.3601 | 68.99 | 2 | 112.1 | 1.7 | 31.9 | 3.0 |
| −2 4 3 | 1.3599 | 69.01 | 2 | 35.0 | 0.2 | 36.9 | 4.0 |
| 2 2 2 | 1.3584 | 69.09 | 2 | 8.1 | 0.0 | 33.4 | 3.3 |
| 1 −2 6 | 1.3533 | 69.39 | 2 | 33.5 | 0.2 | 20.5 | 1.2 |
| 0 3 −6 | 1.3508 | 69.54 | 2 | 104.4 | 1.5 | 67.7 | 13.4 |
| 0 4 −5 | 1.3453 | 69.86 | 2 | 56.0 | 0.4 | 30.5 | 2.7 |

### Limits

Texture, absorption, anomalous scattering and diffuse scattering are left out. The neutron pattern is the nuclei's alone, with no magnetic lines. No separate long-range electric term is added to the phonons, so the splitting of longitudinal from transverse optical modes is missing at Γ and rough near it.

## Local structure and the atoms' vibrations of polymorph S32

The phonons here are calculated in the learned interatomic potential that was used for the structure search.

Total scattering and X-ray absorption fine structure see distances between atoms, blurred by vibration. Neighbours tend to move together, so the blur is less than their separate motions would give. For two atoms joined by the unit vector d, the mean square relative displacement is σ² = d·U₁·d + d·U₂·d − 2⟨(d·u₁)(d·u₂)⟩, where U is an atom's own mean square displacement and the last term is summed over all the phonons with their phases.

### Polymorph S32

The phonons are the learned potential's, from a supercell of 3570 atoms and a mesh of 10×8×6 wave vectors. Distances are those of its static structure, with no thermal expansion.

#### Near contacts

Each row is a set of contacts that symmetry makes equal, in the first shell of its two elements. Two elements are listed if their shortest distance is within 1.25 times the larger of their nearest-neighbour distances. A shell ends at the widest gap in their distances that begins within 1.35 times the shortest. σ² is in Å². The last column is the share of the two atoms' separate motion at 300 K that their moving together removes.

| Pair | Length (Å) | In the primitive cell | σ² at 20 K | σ² at 100 K | σ² at 200 K | σ² at 300 K | σ² at 450 K | σ² at 600 K | Correlation |
| --- | --- | --- | --- | --- | --- | --- | --- | --- | --- |
| P–O | 1.546 | 2 | 0.0016 | 0.0016 | 0.0016 | 0.0016 | 0.0017 | 0.0019 | 66% |
| P–O | 1.560 | 2 | 0.0017 | 0.0017 | 0.0017 | 0.0017 | 0.0019 | 0.0021 | 69% |
| P–O | 1.671 | 2 | 0.0024 | 0.0025 | 0.0026 | 0.0029 | 0.0034 | 0.0042 | 63% |
| Cr–O | 1.856 | 2 | 0.0020 | 0.0021 | 0.0021 | 0.0023 | 0.0028 | 0.0033 | 56% |
| Cr–O | 1.857 | 2 | 0.0021 | 0.0021 | 0.0022 | 0.0024 | 0.0028 | 0.0034 | 58% |
| Cr–O | 1.945 | 2 | 0.0022 | 0.0022 | 0.0023 | 0.0026 | 0.0032 | 0.0038 | 53% |
| Cr–O | 1.962 | 2 | 0.0023 | 0.0024 | 0.0025 | 0.0028 | 0.0034 | 0.0042 | 50% |
| Cr–O | 2.044 | 2 | 0.0030 | 0.0031 | 0.0035 | 0.0043 | 0.0056 | 0.0071 | 41% |
| Cr–O | 2.056 | 2 | 0.0031 | 0.0032 | 0.0037 | 0.0044 | 0.0059 | 0.0074 | 39% |
| Ga–O | 1.963 | 2 | 0.0028 | 0.0028 | 0.0032 | 0.0037 | 0.0049 | 0.0061 | 45% |
| Ga–O | 1.970 | 2 | 0.0028 | 0.0029 | 0.0032 | 0.0039 | 0.0050 | 0.0063 | 44% |
| Ga–O | 1.973 | 2 | 0.0029 | 0.0029 | 0.0033 | 0.0040 | 0.0052 | 0.0065 | 43% |
| Ga–O | 1.976 | 2 | 0.0028 | 0.0029 | 0.0033 | 0.0039 | 0.0051 | 0.0065 | 43% |
| Ga–O | 2.017 | 2 | 0.0032 | 0.0033 | 0.0040 | 0.0049 | 0.0066 | 0.0085 | 42% |
| Ga–O | 2.226 | 2 | 0.0043 | 0.0048 | 0.0066 | 0.0088 | 0.0124 | 0.0162 | 10% |
| Ru–O | 1.896 | 2 | 0.0016 | 0.0017 | 0.0017 | 0.0019 | 0.0022 | 0.0026 | 59% |
| Ru–O | 1.989 | 2 | 0.0022 | 0.0022 | 0.0024 | 0.0027 | 0.0033 | 0.0041 | 51% |
| Ru–O | 2.005 | 2 | 0.0020 | 0.0020 | 0.0021 | 0.0023 | 0.0029 | 0.0035 | 54% |
| Ru–O | 2.012 | 2 | 0.0021 | 0.0021 | 0.0023 | 0.0026 | 0.0032 | 0.0039 | 53% |
| Ru–O | 2.026 | 2 | 0.0022 | 0.0022 | 0.0024 | 0.0028 | 0.0035 | 0.0044 | 48% |
| Ru–O | 2.031 | 2 | 0.0026 | 0.0026 | 0.0028 | 0.0033 | 0.0043 | 0.0053 | 49% |
| Ru–O | 2.040 | 2 | 0.0023 | 0.0023 | 0.0025 | 0.0028 | 0.0035 | 0.0044 | 50% |
| Ru–O | 2.042 | 2 | 0.0022 | 0.0022 | 0.0024 | 0.0027 | 0.0034 | 0.0042 | 52% |
| Ru–O | 2.055 | 2 | 0.0023 | 0.0024 | 0.0026 | 0.0029 | 0.0037 | 0.0046 | 53% |
| Ru–O | 2.056 | 2 | 0.0023 | 0.0023 | 0.0025 | 0.0028 | 0.0035 | 0.0044 | 49% |
| Ru–O | 2.057 | 2 | 0.0023 | 0.0023 | 0.0025 | 0.0029 | 0.0036 | 0.0045 | 48% |
| Ru–O | 2.067 | 2 | 0.0024 | 0.0024 | 0.0026 | 0.0031 | 0.0039 | 0.0048 | 46% |
| Ru–O | 2.069 | 2 | 0.0024 | 0.0024 | 0.0026 | 0.0030 | 0.0037 | 0.0046 | 49% |
| Ru–O | 2.070 | 2 | 0.0025 | 0.0026 | 0.0028 | 0.0033 | 0.0042 | 0.0052 | 51% |
| Ru–O | 2.186 | 2 | 0.0030 | 0.0031 | 0.0035 | 0.0042 | 0.0056 | 0.0071 | 36% |
| Ru–O | 2.193 | 2 | 0.0027 | 0.0027 | 0.0032 | 0.0039 | 0.0051 | 0.0065 | 33% |
| Ru–O | 2.205 | 2 | 0.0031 | 0.0032 | 0.0037 | 0.0045 | 0.0060 | 0.0077 | 35% |
| P–Ru | 2.257 | 2 | 0.0017 | 0.0017 | 0.0020 | 0.0024 | 0.0033 | 0.0041 | 43% |

Where a shell is narrow, a measurement sees its thermal σ² and the static variance of its lengths added together. By kind, and split at any gap of over 0.2 Å, these are:

| Pair | Contacts in the primitive cell | Mean length (Å) | Static variance (Å²) | Thermal σ² at 20 K (Å²) | At 300 K | Range of lengths (Å) | Range of σ² at 300 K |
| --- | --- | --- | --- | --- | --- | --- | --- |
| P–O | 6 | 1.592 | 0.0031 | 0.0019 | 0.0021 | 1.546 to 1.671 | 0.0016 to 0.0029 |
| Cr–O | 12 | 1.953 | 0.0063 | 0.0025 | 0.0031 | 1.856 to 2.056 | 0.0023 to 0.0044 |
| Ga–O from 1.96 Å | 10 | 1.980 | 0.0004 | 0.0029 | 0.0041 | 1.963 to 2.017 | 0.0037 to 0.0049 |
| Ga–O from 2.23 Å | 2 | 2.226 | 0.0000 | 0.0043 | 0.0088 | 2.226 to 2.226 | 0.0088 to 0.0088 |
| Ru–O | 34 | 2.059 | 0.0056 | 0.0024 | 0.0030 | 1.896 to 2.205 | 0.0019 to 0.0045 |
| P–Ru | 2 | 2.257 | 0.0000 | 0.0017 | 0.0024 | 2.257 to 2.257 | 0.0024 to 0.0024 |

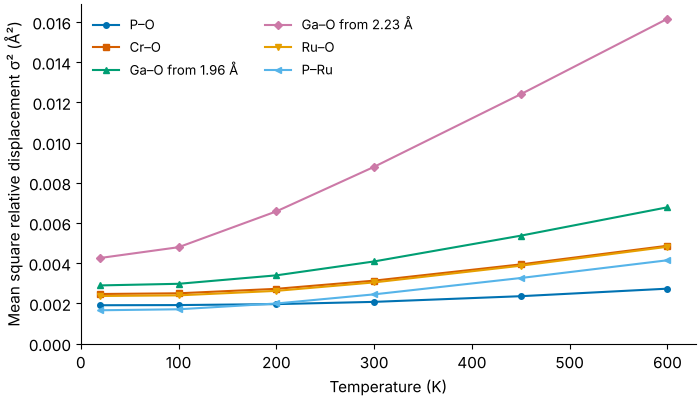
The mean σ² of each kind of near contact in S32. A stiff bond has a small value that rises slowly.

#### Pair distribution

Every pair within 13.5 Å adds a Gaussian of variance σ² at its distance. With ρᵢⱼ(r) the pairs of two elements per Å and per atom, each counted from both of its atoms, ρ the atoms per Å³ and w an element's weight, G(r) = Σ wᵢ·wⱼ·ρᵢⱼ(r)/(⟨w⟩²·r) − 4πr·ρ. Here ρ = 1/9.974. For X-rays w is taken as the atomic number, and for neutrons it is the natural element's scattering length in pymatgen's table. At 300 K, in 1/Å²:

| r (Å) | X-rays | neutrons |
| --- | --- | --- |
| 1.20 | −1.51 | −1.51 |
| 1.30 | −1.64 | −1.64 |
| 1.40 | −1.76 | −1.76 |
| 1.50 | −1.61 | −1.25 |
| 1.60 | −1.62 | −1.10 |
| 1.70 | −1.95 | −1.71 |
| 1.80 | −1.79 | −1.74 |
| 1.90 | 0.30 | 0.90 |
| 2.00 | 4.63 | 5.95 |
| 2.10 | 1.99 | 2.56 |
| 2.20 | −0.73 | −0.74 |
| 2.30 | −1.80 | −1.91 |
| 2.40 | −2.72 | −1.82 |
| 2.50 | −2.50 | −0.87 |
| 2.60 | −0.29 | 0.25 |
| 2.70 | −1.90 | 0.59 |
| 2.80 | −2.02 | 0.49 |
| 2.90 | −1.93 | −0.27 |
| 3.00 | −1.64 | −0.90 |
| 3.10 | 2.53 | 0.67 |
| 3.20 | 4.97 | 1.06 |
| 3.30 | 3.42 | 0.94 |
| 3.40 | 2.93 | 0.50 |
| 3.50 | 6.49 | 1.00 |
| 3.60 | 4.51 | 0.58 |
| 3.70 | 0.03 | −0.02 |
| 3.80 | −1.45 | −0.01 |
| 3.90 | −1.70 | 0.18 |
| 4.00 | −2.40 | −0.34 |
| 4.10 | −3.30 | −1.30 |
| 4.20 | −2.51 | −1.17 |
| 4.30 | −0.29 | −0.03 |
| 4.40 | −0.98 | −0.28 |
| 4.50 | −1.23 | −0.92 |
| 4.60 | −0.53 | −1.05 |
| 4.70 | −1.18 | −0.63 |
| 4.80 | −1.03 | −0.18 |
| 4.90 | 1.13 | 1.38 |
| 5.00 | −0.11 | 1.06 |
| 5.10 | −0.01 | 1.28 |
| 5.20 | −0.04 | 1.48 |
| 5.30 | 0.09 | 1.16 |
| 5.40 | 0.51 | 0.23 |
| 5.50 | −0.75 | −0.85 |
| 5.60 | 1.23 | −0.76 |
| 5.70 | 3.74 | −0.32 |
| 5.80 | −0.74 | −2.59 |
| 5.90 | −0.80 | −2.49 |
| 6.00 | −0.62 | −0.98 |
| 6.10 | −0.80 | 0.05 |
| 6.20 | −0.23 | 1.42 |
| 6.30 | 1.41 | 1.97 |
| 6.40 | 2.20 | 1.13 |
| 6.50 | 0.88 | 0.23 |
| 6.60 | −1.35 | 0.11 |
| 6.70 | −2.24 | −0.11 |
| 6.80 | −2.59 | −0.83 |
| 6.90 | 0.74 | 0.75 |
| 7.00 | 4.06 | 2.58 |
| 7.10 | −0.01 | 0.49 |
| 7.20 | −2.09 | −1.09 |
| 7.30 | −2.42 | −1.48 |
| 7.40 | −0.69 | −1.01 |
| 7.50 | 1.69 | −0.01 |
| 7.60 | 2.16 | 0.49 |
| 7.70 | 2.48 | 1.02 |
| 7.80 | 1.59 | 1.09 |
| 7.90 | 1.10 | 0.02 |
| 8.00 | 0.05 | −1.05 |

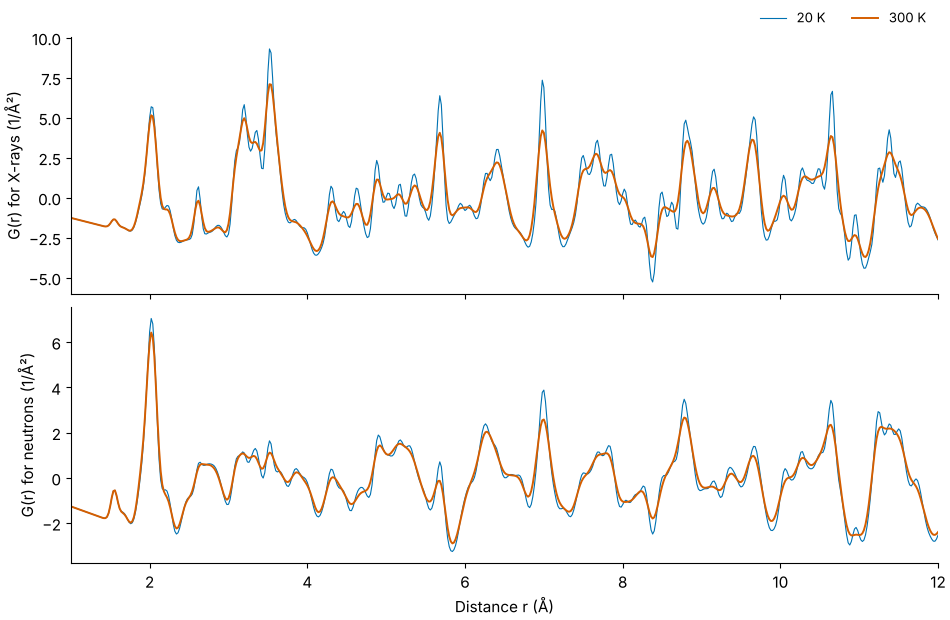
The reduced pair distribution function of S32 at 20 and 300 K, weighted for X-rays and for neutrons. The peaks' widths come from harmonic vibration alone, with no instrument's blur.

#### Kinetic energies and isotopes

An atom's kinetic energy K is half of its share of every mode's energy, and its mean force constant is its mass times its mean square angular frequency. K exceeds the classical 3kT/2 by an amount that, when hot, goes as the force constant over the mass, so among one element's sites the stiffest draws the heavy isotopes most. Modes too soft to count elsewhere are given their classical energy here. For a nominal isotope one unit heavier than the element's mean mass m, whether or not it has one, ln β = (K/kT − 3/2)/(m + 1), to first order in the mass. For the first site below at 300 K that is (64.137/25.852 − 1.5)/(16.00 + 1) = 57.71×10⁻³. Between two phases at equilibrium the difference of their 1000 ln β is the vibrational part of the fractionation, per thousand. In the heaviest elements the nucleus's size matters more.

| Element | Atoms | Nearest neighbour (Å) | K at 20 K (meV) | K at 300 K | K at 600 K | Force constant (N/m) | 1000 ln β at 300 K | At 600 K |
| --- | --- | --- | --- | --- | --- | --- | --- | --- |
| O | 2 | 1.546 | 54.385 | 64.137 | 92.321 | 401 | 57.71 | 16.80 |
| O | 2 | 1.856 | 52.025 | 61.748 | 90.513 | 345 | 52.27 | 14.74 |
| O | 2 | 1.970 | 44.687 | 55.223 | 86.393 | 230 | 37.42 | 10.05 |
| O | 2 | 1.671 | 50.235 | 59.769 | 89.167 | 306 | 47.77 | 13.21 |
| O | 2 | 2.017 | 49.170 | 58.244 | 88.120 | 276 | 44.30 | 12.02 |
| O | 2 | 1.963 | 44.742 | 55.233 | 86.394 | 230 | 37.44 | 10.06 |
| O | 2 | 1.560 | 52.143 | 62.120 | 90.926 | 359 | 53.12 | 15.21 |
| O | 2 | 2.012 | 51.439 | 59.910 | 89.110 | 303 | 48.09 | 13.15 |
| O | 2 | 1.989 | 46.238 | 56.346 | 87.030 | 247 | 39.98 | 10.78 |
| P | 2 | 1.546 | 48.279 | 59.682 | 89.514 | 623 | 25.29 | 7.23 |
| Cr | 2 | 1.856 | 31.426 | 48.266 | 82.623 | 428 | 6.93 | 1.85 |
| Ga | 2 | 1.963 | 20.825 | 43.101 | 79.790 | 250 | 2.36 | 0.61 |
| Ru | 2 | 1.989 | 24.927 | 44.863 | 80.738 | 519 | 2.31 | 0.60 |
| Ru | 2 | 2.031 | 23.792 | 44.365 | 80.468 | 474 | 2.12 | 0.55 |
| Ru | 2 | 1.896 | 24.111 | 44.590 | 80.613 | 500 | 2.20 | 0.58 |

### Limits

The motion is harmonic, so the peaks are symmetric. These values have no error bar of their own. The potential has no spins, so magnetic order, its heat capacity and its coupling to the lattice are left out. No separate long-range electric term is added to the phonons, so the splitting of longitudinal from transverse optical modes is missing at Γ and rough near it.

## Optical properties of CrGaPRu3O9 in polymorph S32

It is one ordered structure, in space group P-1.

#### Set-up

The cell has 30 atoms, and these vectors in Å, which fix the axes x, y and z and all fractional coordinates: a₁ = (5.7168, 0.0029, 0.0048); a₂ = (-2.8463, 6.3910, -0.0105); a₃ = (-1.4956, -2.6329, 8.2881). The ground state is that of r²SCAN+rVV10 in VASP, at 600 eV on a 4×3×2 mesh, with 268 valence electrons. A Hubbard U − J of 2.3 eV on the d shell of Cr and 1.2 eV on the d shell of Ru is added, as calculated in VASP for this composition (for Cr chosen within the range tried to match HSE06's moment; for Ru chosen within the range tried to match half of HSE06's gap), and the structure is kept as it was relaxed, without a U and with the relaxation's own spins. The spins were started as in the relaxation, but didn't keep to that. In μB, within spheres, the atoms that began with a moment ended with these: Cr +2.35, +2.35; Ru -0.56, -0.56. No other start was run here, so this need not be the lowest state.

```
       N       E                     dE             d eps       ncg     rms          rms(c)
DAV:   1     0.712496335946E+04    0.71250E+04   -0.13838E+05  9704   0.240E+03
DAV:   2     0.933699690527E+03   -0.61913E+04   -0.59493E+04 10672   0.123E+03
DAV:   3    -0.345971365180E+03   -0.12797E+04   -0.11977E+04 16468   0.548E+02
DAV:   4    -0.506379124958E+03   -0.16041E+03   -0.15102E+03 18504   0.233E+02
DAV:   5    -0.522130479862E+03   -0.15751E+02   -0.14300E+02 17464   0.557E+01
DAV:   6    -0.525269093495E+03   -0.31386E+01   -0.28888E+01 18552   0.231E+01    0.550E+01
DAV:   7    -0.364332999666E+03    0.16094E+03   -0.11511E+02 16640   0.865E+01    0.302E+01
DAV:   8    -0.361432517000E+03    0.29005E+01   -0.50010E+01 17384   0.464E+01    0.223E+01
DAV:   9    -0.361718592494E+03   -0.28608E+00   -0.11584E+01 17144   0.269E+01    0.180E+01
DAV:  10    -0.363803261428E+03   -0.20847E+01   -0.21234E+00 17156   0.134E+01    0.123E+01
DAV:  11    -0.364274818746E+03   -0.47156E+00   -0.23109E+00 17136   0.123E+01    0.555E+00
DAV:  12    -0.364648627100E+03   -0.37381E+00   -0.52759E-01 17536   0.807E+00    0.331E+00
DAV:  13    -0.364753714221E+03   -0.10509E+00   -0.18598E-01 17536   0.553E+00    0.123E+00
DAV:  14    -0.364756411960E+03   -0.26977E-02   -0.29479E-02 17588   0.189E+00    0.103E+00
DAV:  15    -0.364756633085E+03   -0.22112E-03   -0.11637E-02 17472   0.119E+00    0.874E-01
DAV:  16    -0.364757215569E+03   -0.58248E-03   -0.27503E-03 17514   0.348E-01    0.754E-01
DAV:  17    -0.364756492721E+03    0.72285E-03   -0.45436E-03 16920   0.656E-01    0.242E-01
DAV:  18    -0.364756775153E+03   -0.28243E-03   -0.13932E-03 16824   0.306E-01    0.175E-01
DAV:  19    -0.364756776573E+03   -0.14196E-05   -0.73321E-04 17152   0.184E-01    0.144E-01
DAV:  20    -0.364756734701E+03    0.41872E-04   -0.18404E-04 15272   0.789E-02    0.122E-01
DAV:  21    -0.364756617039E+03    0.11766E-03   -0.24084E-04 15290   0.751E-02    0.567E-02
DAV:  22    -0.364756722429E+03   -0.10539E-03   -0.99539E-05 13496   0.941E-02    0.658E-02
DAV:  23    -0.364756719119E+03    0.33097E-05   -0.47602E-05 10270   0.421E-02
   1 F= -.36475672E+03 E0= -.36475672E+03  d E =-.167657E-18  mag=     4.0000
```

Its density was then held while many empty bands were found on other meshes. ε₂ is the sum of the squared dipoles of all the vertical transitions at each energy, broadened by Gaussians of 0.1 eV, since tetrahedra need too much memory in so large a cell. This treats electrons and holes as independent, so it has no excitons, no local fields and no transitions that need a phonon. These are the optical run's main settings.

```
ENCUT = 600
NBANDS = 235
ISMEAR = 0
SIGMA = 0.1
ISPIN = 2
LDAU = True
LDAUL = -1 -1 2 -1 2
LDAUU = 0.0 0.0 2.3 0.0 1.2
METAGGA = R2SCAN
LUSE_VDW = True
BPARAM = 11.95
CPARAM = 0.0093
ICHARG = 11
LOPTICS = True
OMEGAMAX = 120
NEDOS = 12001
CSHIFT = 1e-06
```

#### Convergence

On the 3×3×2 mesh VASP's real part begins with the static tensor:

```
  frequency dependent      REAL DIELECTRIC FUNCTION (independent particle, no local field effects) density-density
     E(ev)        X           Y           Z
    0.000000   13.009496    7.513131    7.631053
```

On the 4×4×3 mesh VASP's real part begins with the static tensor:

```
  frequency dependent      REAL DIELECTRIC FUNCTION (independent particle, no local field effects) density-density
     E(ev)        X           Y           Z
    0.000000   13.343683    7.537791    7.601368
```

| Mesh | Distinct points | Bands | Complete to (eV) | Least direct gap (eV) | ε₁(0) along x | Along y | Along z | Mean |
| --- | --- | --- | --- | --- | --- | --- | --- | --- |
| 3×3×2 | 10 | 240 | 23.33 | 0.688 | 12.990 | 7.508 | 7.628 | 9.375 |
| 4×4×3 | 26 | 240 | 22.92 | 0.689 | 13.313 | 7.533 | 7.597 | 9.481 |

A run is complete up to its top band's lowest level, measured from the valence top. VASP rounds the number of bands up to suit its processors, so two meshes can have unlike numbers. The finer mesh is the one used from here on. As a check, the static limit was also summed directly from the dipoles at the mesh's points, as ε = 1 + (8π e²/V) Σ w r²/ΔE, where r² is the squared dipole as a mean over x, y and z, with e² = 14.400 eV Å, V = 302.80 Å³ and w each point's weight with its spins. That gives 9.481, against 9.494 from VASP. Up to 20 eV, where both runs are complete, this sum is 9.074 on the coarser mesh and 9.183 on the finer. The table shows how this sum and the oscillator strengths build up with the transitions' energy.

| Up to (eV) | ε₁(0) so far | Electrons' worth of strength |
| --- | --- | --- |
| 1 | 2.007 | 0.16 |
| 2 | 3.304 | 0.77 |
| 3 | 4.656 | 2.60 |
| 4 | 5.255 | 4.27 |
| 5 | 5.911 | 7.19 |
| 6 | 6.442 | 10.76 |
| 7 | 7.121 | 17.08 |
| 8 | 7.640 | 23.44 |
| 10 | 8.193 | 33.01 |
| 12 | 8.482 | 40.62 |
| 14 | 8.695 | 48.48 |
| 16 | 8.870 | 57.09 |
| 18 | 9.044 | 68.13 |
| 20 | 9.183 | 79.08 |
| 22 | 9.286 | 89.09 |
| 24 | 9.362 | 97.90 |
| 26 | 9.405 | 103.65 |
| 28 | 9.425 | 106.92 |
| 30 | 9.434 | 108.51 |
| all | 9.481 | 130.88 |

A complete set of bands would give about the cell's 268 electrons, so 137 are missing, all in transitions above 22.92 eV. One electron's strength at the energy ΔE adds (4π e² ħ²/mV)/ΔE² = 4.55 eV²/ΔE² to the static permittivity. So the permittivity here is too low, by at most 137 × 4.55/22.92² = 1.19, and by less as far as those transitions lie higher.

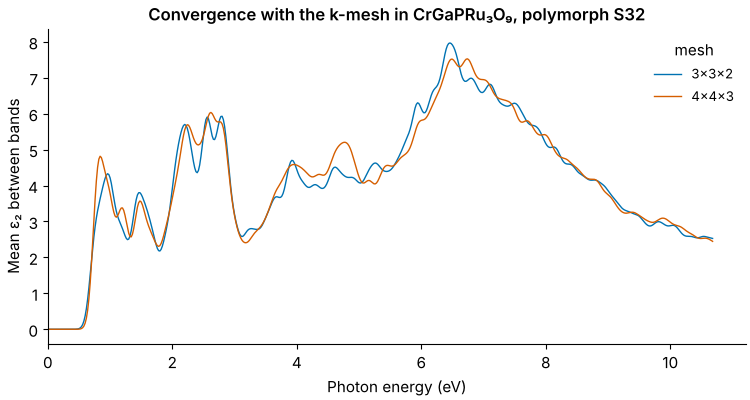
The mean ε₂ of transitions between bands on each k-mesh, as calculated, with no shift and no further smoothing.

#### The gap

The band edges were sought on the finer mesh and in a further run at the held density, at Γ and at the points where the band edges lay without a U. These are VASP's levels in eV round the gap, where the edges and the least direct gap lie.

```
 spin component 1
 k-point    12 :       0.2500    0.0000    0.3333
  band No.  band energies     occupation
    135       7.8963      1.00000
    136       8.2811      0.99997
    137       9.0335      0.00000
    138       9.0773      0.00000
 spin component 1
 k-point    21 :       0.5000    0.5000    0.3333
  band No.  band energies     occupation
    135       7.8839      1.00000
    136       8.1465      1.00000
    137       8.8374      0.00007
    138       9.0174      0.00000
 spin component 1
 k-point     1 :       0.5000   -0.2500    0.3333
  band No.  band energies     occupation
    135       7.8734      1.00000
    136       8.2268      1.00000
    137       8.9155      0.00000
    138       9.0546      0.00000
```

So r²SCAN+rVV10+U has the valence top at (0.25, 0, 0.333), spin 1 and the conduction bottom at (0.5, 0.5, 0.333), spin 1, and its gap is 8.8374 − 8.2811 = 0.556 eV. The least direct gap is 0.689 eV, at (0.5, -0.25, 0.333), spin 1.

A semilocal functional tends to make gaps too narrow, so the levels were calculated again in the hybrid HSE06, with no U. A gap needs fewer k-points than a spectrum does. It was run at 500 eV on a 3×2×2 mesh, with the points where the band edges lay without a U added at no weight where the mesh lacks them. r²SCAN+U was run first with the same settings and no rVV10, to give the starting orbitals and a gap to compare with.

```
 spin component 1
 k-point     1 :       0.0000    0.0000    0.0000
  band No.  band energies     occupation
    135       7.9171      1.00000
    136       8.1060      1.00000
    137       9.1404      0.00000
    138       9.1429      0.00000
 k-point     2 :       0.3333    0.0000    0.0000
  band No.  band energies     occupation
    135       7.9069      1.00000
    136       8.2704      1.00000
    137       9.0111      0.00000
    138       9.0766      0.00000
 k-point     3 :       0.0000    0.5000    0.0000
  band No.  band energies     occupation
    135       7.9233      1.00000
    136       8.0557      1.00000
    137       9.0910      0.00000
    138       9.1272      0.00000
 k-point     4 :       0.3333    0.5000    0.0000
  band No.  band energies     occupation
    135       7.9344      1.00000
    136       8.1286      1.00000
    137       8.9170      0.00000
    138       9.0917      0.00000
 k-point     5 :       0.0000    0.0000    0.5000
  band No.  band energies     occupation
    135       7.9933      1.00000
    136       8.1928      1.00000
    137       9.1429      0.00000
    138       9.1653      0.00000
 k-point     6 :       0.3333    0.0000    0.5000
  band No.  band energies     occupation
    135       7.9075      1.00000
    136       8.3004      1.00000
    137       9.0221      0.00000
    138       9.0649      0.00000
 k-point     7 :       0.0000    0.5000    0.5000
  band No.  band energies     occupation
    135       7.9715      1.00000
    136       8.1876      1.00000
    137       9.1021      0.00000
    138       9.1258      0.00000
 k-point     8 :       0.3333    0.5000    0.5000
  band No.  band energies     occupation
    135       7.8854      1.00000
    136       8.1760      1.00000
    137       8.9099      0.00000
    138       9.0863      0.00000
 k-point     9 :       0.4000    0.0000    0.3333
  band No.  band energies     occupation
    135       7.8687      1.00000
    136       8.2885      1.00000
    137       9.0206      0.00000
    138       9.0447      0.00000
 k-point    10 :       0.5000   -0.5000    0.0000
  band No.  band energies     occupation
    135       7.9393      1.00000
    136       8.1171      1.00000
    137       8.8691      0.00000
    138       9.0450      0.00000
 spin component 2
 k-point     1 :       0.0000    0.0000    0.0000
  band No.  band energies     occupation
    131       7.8523      1.00000
    132       8.0826      1.00000
    133       9.1420      0.00000
    134       9.1823      0.00000
 k-point     2 :       0.3333    0.0000    0.0000
  band No.  band energies     occupation
    131       7.9109      1.00000
    132       8.2575      1.00000
    133       9.0682      0.00000
    134       9.1803      0.00000
 k-point     3 :       0.0000    0.5000    0.0000
  band No.  band energies     occupation
    131       7.8756      1.00000
    132       8.1446      1.00000
    133       9.1108      0.00000
    134       9.1457      0.00000
 k-point     4 :       0.3333    0.5000    0.0000
  band No.  band energies     occupation
    131       7.9865      1.00000
    132       8.1234      1.00000
    133       8.9947      0.00000
    134       9.0946      0.00000
 k-point     5 :       0.0000    0.0000    0.5000
  band No.  band energies     occupation
    131       7.9079      1.00000
    132       8.1612      1.00000
    133       9.1601      0.00000
    134       9.1711      0.00000
 k-point     6 :       0.3333    0.0000    0.5000
  band No.  band energies     occupation
    131       7.9117      1.00000
    132       8.2814      1.00000
    133       9.0564      0.00000
    134       9.1610      0.00000
 k-point     7 :       0.0000    0.5000    0.5000
  band No.  band energies     occupation
    131       7.9276      1.00000
    132       8.2443      1.00000
    133       9.1229      0.00000
    134       9.1372      0.00000
 k-point     8 :       0.3333    0.5000    0.5000
  band No.  band energies     occupation
    131       7.9558      1.00000
    132       8.1641      1.00000
    133       9.0230      0.00000
    134       9.0713      0.00000
 k-point     9 :       0.4000    0.0000    0.3333
  band No.  band energies     occupation
    131       7.8881      1.00000
    132       8.2653      1.00000
    133       9.0665      0.00000
    134       9.1546      0.00000
 k-point    10 :       0.5000   -0.5000    0.0000
  band No.  band energies     occupation
    131       8.0188      1.00000
    132       8.1009      1.00000
    133       8.9386      0.00000
    134       9.0245      0.00000
```

Its gap is 8.8691 − 8.3004 = 0.569 eV, and its least direct gap among these few points 0.722 eV. The hybrid then took these settings and cycles.

```
ENCUT = 500
NBANDS = 152
ISPIN = 2
GGA = PE
LHFCALC = True
HFSCREEN = 0.20787
PRECFOCK = Fast
```

```
       N       E                     dE             d eps       ncg     rms          rms(c)
DAV:   1    -0.277834441811E+03   -0.27783E+03   -0.48444E+00 10560   0.168E+01    0.264E+00
DAV:   2    -0.277904522774E+03   -0.70081E-01   -0.48077E-01 10552   0.541E+00    0.252E+00
DAV:   3    -0.277896506799E+03    0.80160E-02   -0.99428E-02 10904   0.183E+00    0.223E+00
DAV:   4    -0.277894151725E+03    0.23551E-02   -0.23448E-02 11336   0.916E-01    0.178E+00
DAV:   5    -0.277893226069E+03    0.92566E-03   -0.52124E-03  7456   0.475E-01    0.138E+00
DAV:   6    -0.277892980073E+03    0.24600E-03   -0.17973E-03  4920   0.354E-01    0.105E+00
DAV:   7    -0.277893113611E+03   -0.13354E-03   -0.12429E-03  4560   0.376E-01
   1 F= -.27789311E+03 E0= -.27789311E+03  d E =-.372534E-42  mag=     4.0000
```

These are its levels at every point that was run.

```
 spin component 1
 k-point     1 :       0.0000    0.0000    0.0000
  band No.  band energies     occupation
    135       7.1841      1.00000
    136       7.4534      1.00000
    137       9.3552      0.00000
    138       9.3565      0.00000
 k-point     2 :       0.3333    0.0000    0.0000
  band No.  band energies     occupation
    135       7.1941      1.00000
    136       7.5686      1.00000
    137       9.1839      0.00000
    138       9.2471      0.00000
 k-point     3 :       0.0000    0.5000    0.0000
  band No.  band energies     occupation
    135       7.2067      1.00000
    136       7.3968      1.00000
    137       9.3037      0.00000
    138       9.3405      0.00000
 k-point     4 :       0.3333    0.5000    0.0000
  band No.  band energies     occupation
    135       7.2167      1.00000
    136       7.4224      1.00000
    137       9.0813      0.00000
    138       9.2613      0.00000
 k-point     5 :       0.0000    0.0000    0.5000
  band No.  band energies     occupation
    135       7.2593      1.00000
    136       7.5162      1.00000
    137       9.3549      0.00000
    138       9.3754      0.00000
 k-point     6 :       0.3333    0.0000    0.5000
  band No.  band energies     occupation
    135       7.1896      1.00000
    136       7.5950      1.00000
    137       9.1951      0.00000
    138       9.2408      0.00000
 k-point     7 :       0.0000    0.5000    0.5000
  band No.  band energies     occupation
    135       7.2494      1.00000
    136       7.5130      1.00000
    137       9.3152      0.00000
    138       9.3385      0.00000
 k-point     8 :       0.3333    0.5000    0.5000
  band No.  band energies     occupation
    135       7.1667      1.00000
    136       7.4707      1.00000
    137       9.0771      0.00000
    138       9.2578      0.00000
 k-point     9 :       0.4000    0.0000    0.3333
  band No.  band energies     occupation
    135       7.1590      1.00000
    136       7.5824      1.00000
    137       9.1898      0.00000
    138       9.2098      0.00000
 k-point    10 :       0.5000   -0.5000    0.0000
  band No.  band energies     occupation
    135       7.2141      1.00000
    136       7.4123      1.00000
    137       9.0119      0.00000
    138       9.2004      0.00000
 spin component 2
 k-point     1 :       0.0000    0.0000    0.0000
  band No.  band energies     occupation
    131       7.1303      1.00000
    132       7.4133      1.00000
    133       9.3487      0.00000
    134       9.4012      0.00000
 k-point     2 :       0.3333    0.0000    0.0000
  band No.  band energies     occupation
    131       7.1951      1.00000
    132       7.5541      1.00000
    133       9.2412      0.00000
    134       9.3535      0.00000
 k-point     3 :       0.0000    0.5000    0.0000
  band No.  band energies     occupation
    131       7.1373      1.00000
    132       7.4729      1.00000
    133       9.3208      0.00000
    134       9.3676      0.00000
 k-point     4 :       0.3333    0.5000    0.0000
  band No.  band energies     occupation
    131       7.2685      1.00000
    132       7.4181      1.00000
    133       9.1424      0.00000
    134       9.2683      0.00000
 k-point     5 :       0.0000    0.0000    0.5000
  band No.  band energies     occupation
    131       7.1793      1.00000
    132       7.4758      1.00000
    133       9.3655      0.00000
    134       9.3900      0.00000
 k-point     6 :       0.3333    0.0000    0.5000
  band No.  band energies     occupation
    131       7.1858      1.00000
    132       7.5753      1.00000
    133       9.2383      0.00000
    134       9.3404      0.00000
 k-point     7 :       0.0000    0.5000    0.5000
  band No.  band energies     occupation
    131       7.1942      1.00000
    132       7.5591      1.00000
    133       9.3326      0.00000
    134       9.3593      0.00000
 k-point     8 :       0.3333    0.5000    0.5000
  band No.  band energies     occupation
    131       7.2308      1.00000
    132       7.4618      1.00000
    133       9.1766      0.00000
    134       9.2477      0.00000
 k-point     9 :       0.4000    0.0000    0.3333
  band No.  band energies     occupation
    131       7.1697      1.00000
    132       7.5596      1.00000
    133       9.2382      0.00000
    134       9.3253      0.00000
 k-point    10 :       0.5000   -0.5000    0.0000
  band No.  band energies     occupation
    131       7.2927      1.00000
    132       7.3990      1.00000
    133       9.0618      0.00000
    134       9.1867      0.00000
```

The valence top lies at (0.333, 0, 0.5) in spin 1 and the conduction bottom at (0.5, -0.5, 0) in spin 1, so the gap is 9.0119 − 7.5950 = 1.417 eV. Among these points the least direct gap is 1.600 eV, at (0.5, -0.5, 0). At the same settings the hybrid thus changes the gap by +0.848 eV. Those settings, with no rVV10, a lower cutoff and fewer points, take the gap from r²SCAN+rVV10+U's 0.556 to 0.569 eV, which no error bar here covers. Against the gap of the spectrum's own bands, HSE06's lies 1.4169 − 0.5563 = 0.8606 eV higher. Moving all their empty levels up by that puts their least direct gap at 0.689 + 0.861 = 1.55 eV.

HSE06's gap in this composition was used in choosing U, so the two gaps aren't independent.

These are the gaps within each spin, from the levels of those two runs.

| Spin | r²SCAN+U (eV) | HSE06 (eV) | Change |
| --- | --- | --- | --- |
| 1 | 0.569 | 1.417 | +0.848 |
| 2 | 0.657 | 1.487 | +0.830 |

For an error bar both were run again on a 2×2×1 mesh. First r²SCAN+U, then HSE06:

```
 spin component 1
 k-point     5 :       0.4000    0.0000    0.3333
  band No.  band energies     occupation
    135       7.8528      1.00000
    136       8.2731      1.00000
    137       9.0050      0.00000
    138       9.0306      0.00000
 spin component 1
 k-point     4 :       0.5000    0.5000    0.0000
  band No.  band energies     occupation
    135       7.9233      1.00000
    136       8.0998      1.00000
    137       8.8513      0.00000
    138       9.0282      0.00000
```

```
 spin component 1
 k-point     5 :       0.4000    0.0000    0.3333
  band No.  band energies     occupation
    135       7.1602      1.00000
    136       7.5871      1.00000
    137       9.1670      0.00000
    138       9.1907      0.00000
 spin component 1
 k-point     4 :       0.5000    0.5000    0.0000
  band No.  band energies     occupation
    135       7.2039      1.00000
    136       7.4052      1.00000
    137       8.9911      0.00000
    138       9.1835      0.00000
```

Here the gaps are 8.8513 − 8.2731 = 0.578 eV and 8.9911 − 7.5871 = 1.404 eV, so the hybrid's change is +0.826 eV. HSE06's gaps on the two meshes differ by |1.4169 − 1.4040| = 0.0129 eV.

Heavy atoms' orbitals make up part of the band edges, so r²SCAN+U was also run with spinors and spin–orbit coupling, self-consistently on a 3×2×2 mesh with the points where the band edges lay without a U added, and with the spins along z. Without the coupling it gave edges that are already printed above. These are the edges with it, where each level holds one electron.

```
 k-point     9 :      -0.3333    0.0000    0.5000
  band No.  band energies     occupation
    265       7.8774      1.00000
    266       7.8913      1.00000
    267       8.2490      1.00000
    268       8.2656      1.00000
    269       8.9417      0.00000
    270       9.0038      0.00000
    271       9.0329      0.00000
    272       9.1235      0.00000
 k-point    14 :       0.5000   -0.5000    0.0000
  band No.  band energies     occupation
    265       7.9239      1.00000
    266       8.0123      1.00000
    267       8.0755      1.00000
    268       8.0941      1.00000
    269       8.7791      0.00000
    270       8.9104      0.00000
    271       8.9928      0.00000
    272       9.0077      0.00000
```

The gap goes from 8.8691 − 8.3004 = 0.569 eV to 8.7791 − 8.2656 = 0.514 eV, a change of -0.055 eV. Added to HSE06's gap, that gives 1.36 eV. The spectrum below leaves the coupling out.

#### Which transitions are allowed

A transition's oscillator strength along an axis is f = ΔE |r|² / (ħ²/2m), with r the dipole between its two states, read from VASP's file WAVEDER. It is added up over degenerate levels, for one spin. ħ²/2m is 3.810 eV Å². Here and below, physical constants are CODATA's. V1 is the highest filled band and C1 the lowest empty one. Here a transition counts as allowed if f reaches 0.05 along some axis, as forbidden if it stays under 0.001, and as weak in between. These are the lowest at the points of the further run, among those from at most the 11 highest filled bands to at most the 7 lowest empty ones, with r²SCAN+rVV10+U's own energies.

At (0.5, -0.25, 0.333):

| ΔE (eV) | Spin | From | To | r² along x, y, z (Å²) | f along x | f along y | f along z | Kind |
| --- | --- | --- | --- | --- | --- | --- | --- | --- |
| 0.689 | 1 | V1 (Ru d 74% and O p 22%) | C1 (Ru d 74% and O p 22%) | 0.0070, 0.1131, 0.0037 | 0.0013 | 0.0204 | 0.0007 | weak |
| 0.798 | 2 | V1 (Ru d 74% and O p 23%) | C1 (Ru d 76% and O p 21%) | 0.0027, 0.0413, 0.0555 | 0.0006 | 0.0086 | 0.0116 | weak |
| 0.828 | 1 | V1 (Ru d 74% and O p 22%) | C2 (Ru d 73% and O p 23%) | 0.0001, 0.0182, 0.0684 | 0.0000 | 0.0040 | 0.0149 | weak |
| 0.874 | 2 | V1 (Ru d 74% and O p 23%) | C2 (Ru d 75% and O p 22%) | 0.0257, 0.1432, 0.0609 | 0.0059 | 0.0329 | 0.0140 | weak |
| 1.042 | 1 | V2 (Ru d 76% and O p 19%) | C1 (Ru d 74% and O p 22%) | 0.0465, 0.0809, 0.0511 | 0.0127 | 0.0221 | 0.0140 | weak |
| 1.102 | 2 | V2 (Ru d 76% and O p 20%) | C1 (Ru d 76% and O p 21%) | 0.0591, 0.0393, 0.0219 | 0.0171 | 0.0114 | 0.0063 | weak |
| 1.111 | 1 | V3 (Ru d 84% and O p 13%) | C1 (Ru d 74% and O p 22%) | 0.0005, 0.0738, 0.0172 | 0.0001 | 0.0215 | 0.0050 | weak |
| 1.179 | 2 | V2 (Ru d 76% and O p 20%) | C2 (Ru d 75% and O p 22%) | 0.0088, 0.1058, 0.0078 | 0.0027 | 0.0327 | 0.0024 | weak |
| 1.181 | 1 | V2 (Ru d 76% and O p 19%) | C2 (Ru d 73% and O p 23%) | 0.0009, 0.0124, 0.0107 | 0.0003 | 0.0039 | 0.0033 | weak |
| 1.184 | 1 | V1 (Ru d 74% and O p 22%) | C3 (Ru d 76% and O p 19%) | 0.0118, 0.0000, 0.0075 | 0.0037 | 0.0000 | 0.0023 | weak |
| 1.249 | 2 | V3 (Ru d 83% and O p 13%) | C1 (Ru d 76% and O p 21%) | 0.0298, 0.0723, 0.0028 | 0.0098 | 0.0237 | 0.0009 | weak |
| 1.250 | 1 | V3 (Ru d 84% and O p 13%) | C2 (Ru d 73% and O p 23%) | 0.0037, 0.0002, 0.0364 | 0.0012 | 0.0001 | 0.0119 | weak |

At (0.4, 0, 0.333):

| ΔE (eV) | Spin | From | To | r² along x, y, z (Å²) | f along x | f along y | f along z | Kind |
| --- | --- | --- | --- | --- | --- | --- | --- | --- |
| 0.727 | 1 | V1 (Ru d 74% and O p 22%) | C1 (Ru d 75% and O p 22%) | 0.2085, 0.0034, 0.0158 | 0.0398 | 0.0006 | 0.0030 | weak |
| 0.750 | 1 | V1 (Ru d 74% and O p 22%) | C2 (Ru d 74% and O p 22%) | 0.0022, 0.0082, 0.0072 | 0.0004 | 0.0016 | 0.0014 | weak |
| 0.797 | 2 | V1 (Ru d 75% and O p 22%) | C1 (Ru d 76% and O p 22%) | 0.3009, 0.0041, 0.0078 | 0.0630 | 0.0009 | 0.0016 | allowed |
| 0.887 | 2 | V1 (Ru d 75% and O p 22%) | C2 (Ru d 75% and O p 22%) | 0.0000, 0.0692, 0.0690 | 0.0000 | 0.0161 | 0.0161 | weak |
| 1.090 | 1 | V1 (Ru d 74% and O p 22%) | C3 (Ru d 76% and O p 18%) | 0.0367, 0.0791, 0.0178 | 0.0105 | 0.0226 | 0.0051 | weak |
| 1.143 | 1 | V2 (Ru d 78% and O p 17%) | C1 (Ru d 75% and O p 22%) | 0.0683, 0.2247, 0.0788 | 0.0205 | 0.0674 | 0.0236 | allowed |
| 1.166 | 1 | V2 (Ru d 78% and O p 17%) | C2 (Ru d 74% and O p 22%) | 0.0536, 0.0000, 0.0000 | 0.0164 | 0.0000 | 0.0000 | weak |
| 1.177 | 2 | V2 (Ru d 79% and O p 18%) | C1 (Ru d 76% and O p 22%) | 0.0556, 0.0788, 0.0180 | 0.0172 | 0.0243 | 0.0056 | weak |
| 1.193 | 1 | V1 (Ru d 74% and O p 22%) | C4 (Ru d 76% and O p 20%) | 0.0006, 0.0393, 0.0615 | 0.0002 | 0.0123 | 0.0192 | weak |
| 1.202 | 1 | V3 (Ru d 79% and O p 17%) | C1 (Ru d 75% and O p 22%) | 0.0352, 0.0868, 0.0000 | 0.0111 | 0.0274 | 0.0000 | weak |
| 1.225 | 1 | V3 (Ru d 79% and O p 17%) | C2 (Ru d 74% and O p 22%) | 0.0021, 0.0001, 0.0478 | 0.0007 | 0.0000 | 0.0154 | weak |
| 1.250 | 1 | V4 (Ru d 84% and O p 12%) | C1 (Ru d 75% and O p 22%) | 0.0022, 0.0011, 0.0155 | 0.0007 | 0.0004 | 0.0051 | weak |

At (0.5, -0.5, 0):

| ΔE (eV) | Spin | From | To | r² along x, y, z (Å²) | f along x | f along y | f along z | Kind |
| --- | --- | --- | --- | --- | --- | --- | --- | --- |
| 0.736 | 1 | V1 (Ru d 77% and O p 20%) | C1 (Ru d 76% and O p 20%) | 0.0000, 0.0000, 0.0000 | 0.0000 | 0.0000 | 0.0000 | forbidden |
| 0.846 | 2 | V1 (Ru d 78% and O p 19%) | C1 (Ru d 78% and O p 18%) | 0.0000, 0.0000, 0.0000 | 0.0000 | 0.0000 | 0.0000 | forbidden |
| 0.914 | 1 | V2 (Ru d 78% and O p 18%) | C1 (Ru d 76% and O p 20%) | 0.0874, 0.1251, 0.0159 | 0.0210 | 0.0300 | 0.0038 | weak |
| 0.916 | 1 | V1 (Ru d 77% and O p 20%) | C2 (Ru d 73% and O p 24%) | 0.0005, 0.0131, 0.0107 | 0.0001 | 0.0032 | 0.0026 | weak |
| 0.925 | 2 | V1 (Ru d 78% and O p 19%) | C2 (Ru d 75% and O p 21%) | 0.0215, 0.0504, 0.0041 | 0.0052 | 0.0122 | 0.0010 | weak |
| 0.925 | 2 | V2 (Ru d 75% and O p 21%) | C1 (Ru d 78% and O p 18%) | 0.1692, 0.1787, 0.0021 | 0.0411 | 0.0434 | 0.0005 | weak |
| 1.004 | 2 | V2 (Ru d 75% and O p 21%) | C2 (Ru d 75% and O p 21%) | 0.0000, 0.0000, 0.0000 | 0.0000 | 0.0000 | 0.0000 | forbidden |
| 1.094 | 1 | V2 (Ru d 78% and O p 18%) | C2 (Ru d 73% and O p 24%) | 0.0000, 0.0000, 0.0000 | 0.0000 | 0.0000 | 0.0000 | forbidden |
| 1.123 | 1 | V3 (Ru d 83% and O p 13%) | C1 (Ru d 76% and O p 20%) | 0.0000, 0.0000, 0.0000 | 0.0000 | 0.0000 | 0.0000 | forbidden |
| 1.254 | 1 | V4 (Ru d 79% and O p 14%) | C1 (Ru d 76% and O p 20%) | 0.0122, 0.0876, 0.0655 | 0.0040 | 0.0288 | 0.0215 | weak |
| 1.274 | 2 | V3 (Ru d 80% and O p 17%) | C1 (Ru d 78% and O p 18%) | 0.0716, 0.0038, 0.1101 | 0.0239 | 0.0013 | 0.0368 | weak |
| 1.278 | 2 | V4 (Ru d 84% and O p 13%) | C1 (Ru d 78% and O p 18%) | 0.0000, 0.0000, 0.0000 | 0.0000 | 0.0000 | 0.0000 | forbidden |

At Γ:

| ΔE (eV) | Spin | From | To | r² along x, y, z (Å²) | f along x | f along y | f along z | Kind |
| --- | --- | --- | --- | --- | --- | --- | --- | --- |
| 1.041 | 2 | V1 (Ru d 71% and O p 24%) | C1 (Ru d 86% and O p 13%) | 1.7619, 0.0031, 0.0281 | 0.4814 | 0.0008 | 0.0077 | allowed |
| 1.045 | 1 | V1 (Ru d 71% and O p 23%) | C1 (Ru d 83% and O p 14%) | 0.0000, 0.0000, 0.0000 | 0.0000 | 0.0000 | 0.0000 | forbidden |
| 1.048 | 1 | V1 (Ru d 71% and O p 23%) | C2 (Ru d 85% and O p 13%) | 1.3486, 0.0022, 0.0111 | 0.3710 | 0.0006 | 0.0031 | allowed |
| 1.078 | 2 | V1 (Ru d 71% and O p 24%) | C2 (Ru d 85% and O p 13%) | 0.0000, 0.0000, 0.0000 | 0.0000 | 0.0000 | 0.0000 | forbidden |
| 1.217 | 1 | V2 (Ru d 78% and O p 18%) | C1 (Ru d 83% and O p 14%) | 0.0000, 0.0000, 0.0000 | 0.0000 | 0.0000 | 0.0000 | forbidden |
| 1.220 | 1 | V2 (Ru d 78% and O p 18%) | C2 (Ru d 85% and O p 13%) | 0.2014, 0.0017, 0.0882 | 0.0645 | 0.0006 | 0.0283 | allowed |
| 1.221 | 1 | V1 (Ru d 71% and O p 23%) | C3 (Ru d 76% and O p 19%) | 0.0212, 0.3233, 0.0135 | 0.0068 | 0.1036 | 0.0043 | allowed |
| 1.229 | 1 | V1 (Ru d 71% and O p 23%) | C4 (Ru d 77% and O p 17%) | 0.0000, 0.0000, 0.0000 | 0.0000 | 0.0000 | 0.0000 | forbidden |
| 1.265 | 1 | V3 (Ru d 93%) | C1 (Ru d 83% and O p 14%) | 0.0038, 0.0002, 0.0381 | 0.0013 | 0.0001 | 0.0127 | weak |
| 1.269 | 1 | V3 (Ru d 93%) | C2 (Ru d 85% and O p 13%) | 0.0000, 0.0000, 0.0000 | 0.0000 | 0.0000 | 0.0000 | forbidden |
| 1.280 | 2 | V2 (Ru d 92%) | C1 (Ru d 86% and O p 13%) | 0.0000, 0.0000, 0.0000 | 0.0000 | 0.0000 | 0.0000 | forbidden |
| 1.296 | 2 | V3 (Ru d 86% and O p 13%) | C1 (Ru d 86% and O p 13%) | 0.1611, 0.0036, 0.0769 | 0.0548 | 0.0012 | 0.0262 | allowed |

The lowest transition, at (0.5, -0.25, 0.333), goes from Ru d 74% and O p 22% to Ru d 74% and O p 22%. It is weak, with f = 0.020 along y. The lowest allowed one at the points listed lies 0.108 eV higher, at (0.4, 0, 0.333).

#### The spectrum

These are rows of VASP's imaginary part, every 0.1 eV and then every 0.5, on the 4×4×3 mesh, from just under the gap, before any shift.

```
  frequency dependent IMAGINARY DIELECTRIC FUNCTION (independent particle, no local field effects) density-density
     E(ev)      X         Y         Z
    0.400000    0.000027    0.000018    0.000041
    0.500000    0.007465    0.002230    0.000182
    0.600000    0.457567    0.048445    0.007436
    0.700000    5.021145    0.240313    0.086249
    0.800000   12.639671    0.577645    0.333166
    0.900000   12.475698    0.822431    0.526218
    1.000000    9.365702    1.141359    0.751662
    1.100000    5.571404    2.172064    1.499085
    1.200000    5.179631    2.697460    2.181278
    1.300000    4.073774    1.821154    2.121195
    1.400000    5.642855    1.488534    1.858801
    1.500000    6.592218    2.273015    1.806654
    1.600000    4.900085    2.502593    1.535792
    1.700000    3.996418    2.312880    1.343071
    1.800000    3.040302    2.685939    1.199156
    1.900000    3.503911    3.444880    1.648880
    2.000000    5.111766    3.232986    2.646857
    2.100000    7.328390    3.067811    3.305936
    2.200000    9.212059    3.648217    3.766678
    2.300000    8.688447    3.641536    4.229928
    2.400000    7.811476    3.007543    4.568067
    2.500000    9.235531    2.692755    4.268722
    2.600000   11.438911    2.724947    3.880528
    2.700000   11.452075    2.804184    3.126115
    2.800000   12.279152    2.684571    2.101933
    2.900000    9.395391    2.454367    1.735308
    3.000000    5.230984    2.487112    1.799353
    3.100000    3.150434    2.562158    1.897445
    3.200000    2.638492    2.764996    1.857211
    3.300000    2.813183    2.964565    2.102157
    3.400000    2.885358    3.311604    2.262548
    3.500000    2.977326    3.476483    2.846157
    3.600000    3.273327    3.708097    3.725956
    3.700000    3.656478    4.015424    4.238272
    3.800000    4.011420    4.447176    4.339485
    3.900000    4.346092    4.584629    4.724995
    4.000000    4.353830    4.475610    4.895352
    4.100000    4.232948    4.281628    4.844998
    4.200000    3.998198    4.119468    4.733077
    4.300000    3.757049    4.214966    4.822784
    4.400000    3.986996    4.157363    4.696899
    4.500000    5.042886    3.875538    4.352739
    4.600000    6.038645    4.014815    4.576310
    4.700000    6.352267    4.196081    4.984000
    4.800000    6.569004    4.248224    4.800852
    4.900000    6.499193    4.063677    3.870983
    5.000000    5.477313    3.705006    3.513495
    5.100000    4.737858    3.790820    3.740863
    5.200000    4.769203    3.678059    3.852678
    5.300000    4.838124    3.406777    4.074944
    5.400000    5.485685    3.610105    4.331163
    5.500000    5.400858    3.795839    4.449765
    5.600000    5.129576    3.920021    4.830743
    5.700000    5.027109    3.900437    5.520461
    5.800000    5.037000    3.749635    6.156147
    5.900000    5.311112    4.202589    6.975536
    6.000000    5.896503    4.600502    6.940413
    6.100000    6.178979    4.801993    6.862643
    6.200000    6.688322    5.077699    7.183908
    6.300000    7.312170    5.498397    7.350555
    6.400000    7.548080    6.235135    7.941041
    6.500000    7.345615    6.616894    8.584159
    6.600000    7.034834    6.919492    7.961432
    6.700000    7.279947    7.270009    7.810727
    6.800000    7.489860    6.779270    7.856707
    6.900000    7.187318    6.250904    7.637176
    7.000000    6.982671    6.463847    7.428650
    7.100000    7.086661    6.354255    6.890378
    7.200000    6.940774    5.980257    6.552205
    7.300000    6.660810    5.945142    6.635994
    7.400000    6.942726    5.916911    6.165163
    7.500000    6.779284    5.760495    5.796249
    7.600000    6.108388    5.707557    5.487649
    7.700000    6.353377    5.570213    5.452447
    7.800000    6.149979    5.186266    5.454634
    7.900000    5.955039    5.104222    5.191288
    8.000000    5.943130    5.159582    5.115162
    8.100000    5.515015    4.858181    4.972360
    8.200000    5.212304    4.476137    4.818958
    8.300000    5.164067    4.236119    4.908011
    8.400000    5.103031    4.019400    4.833281
    8.500000    4.813873    3.981432    4.624513
    8.600000    4.539143    3.846148    4.470304
    8.700000    4.450450    3.786140    4.277135
    8.800000    4.352757    3.970579    4.165715
    8.900000    4.075486    3.763322    4.028689
    9.000000    3.856200    3.505788    3.867042
    9.100000    3.653151    3.439802    3.525125
    9.200000    3.269151    3.401816    3.250452
    9.300000    3.087438    3.325057    3.271236
    9.400000    3.254810    3.214585    3.285454
    9.500000    3.212965    3.175889    3.127894
    9.600000    3.002771    3.157668    2.995809
    9.700000    3.045425    3.120152    2.784832
    9.800000    3.266604    3.138498    2.705241
    9.900000    3.365194    3.128550    2.773057
   10.000000    3.173242    3.020908    2.756054
   10.100000    3.137876    2.916192    2.617556
   10.200000    3.055937    2.814472    2.563433
   10.300000    2.853547    2.707552    2.492189
   10.400000    2.772994    2.476602    2.496480
   10.500000    2.682249    2.351917    2.573784
   10.600000    2.693671    2.317374    2.554236
   11.000000    2.451026    2.310586    2.211584
   11.500000    2.383538    2.392878    2.230565
   12.000000    2.171448    2.689763    2.691320
   12.500000    2.109096    2.135128    2.578546
   13.000000    2.040311    1.836004    2.296341
   13.500000    1.937268    2.077553    2.240771
   14.000000    1.894525    1.956129    2.385723
   14.500000    1.877330    2.074326    2.252615
   15.000000    2.139957    2.015476    2.191702
   15.500000    2.121738    2.179967    1.915341
   16.000000    2.143784    2.208531    2.082923
   16.500000    2.280501    2.504011    2.300595
   17.000000    2.512490    2.444302    2.255860
   17.500000    2.242323    2.374657    2.234399
   18.000000    2.062299    2.389360    2.313862
   18.500000    2.052280    2.237069    2.237019
   19.000000    1.922908    2.140381    2.087398
   19.500000    1.736667    2.111565    2.087729
   20.000000    1.590347    2.061204    2.012549
   20.500000    1.574092    2.021288    1.839666
   21.000000    1.552503    1.721497    1.710252
   21.500000    1.459848    1.657663    1.794970
   22.000000    1.428217    1.497339    1.610390
   22.500000    1.409852    1.487960    1.425188
```

Every transition under 30 eV was moved up by the 0.861 eV that brings the gap to HSE06's, with its dipole kept, and ε₁ was found again. That takes the mean static permittivity from 9.48 to 7.59, with principal values from 5.81 to 9.90.

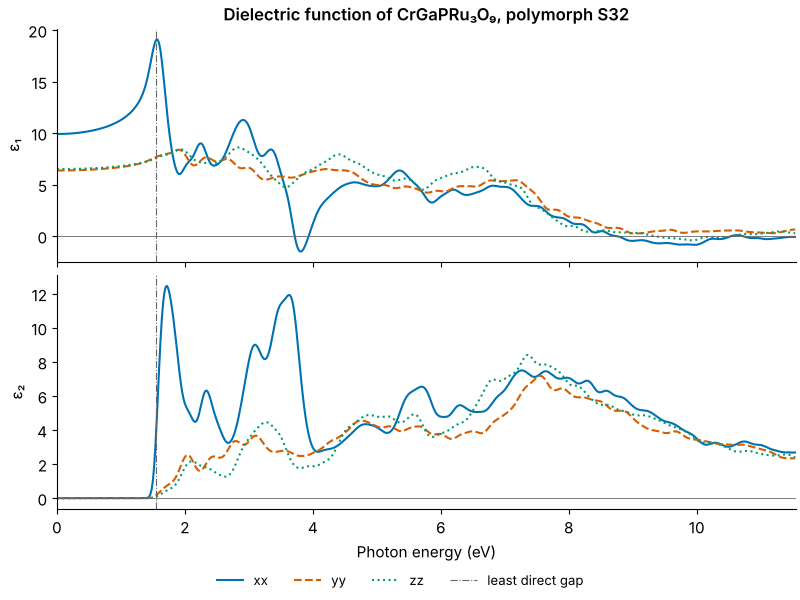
The real (top) and imaginary (bottom) diagonal parts of the dielectric tensor from independent transitions in r²SCAN+rVV10+U, moved up by 0.86 eV to HSE06's gap, smoothed by 0.05 eV.

The table gives the tensor that results, in the axes above, each value as a mean over 0.02 eV. The complex index is n + ik = √ε, the absorption coefficient is α = 4πk/λ, and the reflectance face on is |(√ε − 1)/(√ε + 1)|². In the table n, k and α are those of the mean of the tensor's diagonal, and R is the mean over its three principal polarisations.

| Energy (eV) | ε₁ xx | ε₁ yy | ε₁ zz | ε₁ xy | ε₁ xz | ε₁ yz | ε₂ xx | ε₂ yy | ε₂ zz | ε₂ xy | ε₂ xz | ε₂ yz | n | k | α (1/µm) | R (%) |
| --- | --- | --- | --- | --- | --- | --- | --- | --- | --- | --- | --- | --- | --- | --- | --- | --- |
| 0.0 | 9.90 | 6.36 | 6.49 | -0.03 | -0.06 | -0.62 | 0.00 | 0.00 | 0.00 | 0.00 | 0.00 | 0.00 | 2.754 | 0.000 | 0.00 | 21.5 |
| 0.5 | 10.17 | 6.43 | 6.56 | -0.03 | -0.06 | -0.63 | 0.00 | 0.00 | 0.00 | 0.00 | 0.00 | 0.00 | 2.778 | 0.000 | 0.00 | 21.8 |
| 0.6 | 10.30 | 6.47 | 6.59 | -0.03 | -0.06 | -0.64 | 0.00 | 0.00 | 0.00 | 0.00 | 0.00 | 0.00 | 2.790 | 0.000 | 0.00 | 21.9 |
| 0.7 | 10.46 | 6.51 | 6.62 | -0.03 | -0.06 | -0.65 | 0.00 | 0.00 | 0.00 | 0.00 | 0.00 | 0.00 | 2.804 | 0.000 | 0.00 | 22.1 |
| 0.8 | 10.66 | 6.56 | 6.67 | -0.03 | -0.06 | -0.67 | 0.00 | 0.00 | 0.00 | 0.00 | 0.00 | 0.00 | 2.822 | 0.000 | 0.00 | 22.3 |
| 0.9 | 10.92 | 6.62 | 6.72 | -0.04 | -0.06 | -0.68 | 0.00 | 0.00 | 0.00 | 0.00 | 0.00 | 0.00 | 2.844 | 0.000 | 0.00 | 22.5 |
| 1.0 | 11.25 | 6.69 | 6.78 | -0.04 | -0.05 | -0.70 | 0.00 | 0.00 | 0.00 | 0.00 | 0.00 | 0.00 | 2.871 | 0.000 | 0.00 | 22.8 |
| 1.1 | 11.68 | 6.78 | 6.86 | -0.04 | -0.05 | -0.72 | 0.00 | 0.00 | 0.00 | 0.00 | 0.00 | 0.00 | 2.905 | 0.000 | 0.00 | 23.2 |
| 1.2 | 12.27 | 6.89 | 6.95 | -0.04 | -0.05 | -0.75 | 0.00 | 0.00 | 0.00 | 0.00 | 0.00 | 0.00 | 2.950 | 0.000 | 0.00 | 23.7 |
| 1.3 | 13.15 | 7.04 | 7.06 | -0.04 | -0.04 | -0.79 | 0.00 | 0.00 | 0.00 | 0.00 | 0.00 | 0.00 | 3.014 | 0.000 | 0.00 | 24.4 |
| 1.4 | 14.72 | 7.24 | 7.21 | -0.04 | -0.03 | -0.84 | 0.00 | 0.00 | 0.00 | 0.00 | 0.00 | 0.00 | 3.118 | 0.000 | 0.00 | 25.4 |
| 1.5 | 18.12 | 7.53 | 7.43 | -0.03 | 0.02 | -0.92 | 0.00 | 0.00 | 0.00 | 0.00 | 0.00 | 0.00 | 3.320 | 0.000 | 0.00 | 27.1 |
| 1.6 | 19.82 | 7.81 | 7.71 | 0.09 | 0.09 | -1.07 | 8.51 | 0.35 | 0.16 | -0.03 | 0.17 | -0.03 | 3.460 | 0.434 | 7.05 | 28.9 |
| 1.7 | 13.02 | 7.95 | 7.88 | 0.23 | -0.20 | -1.21 | 13.30 | 0.70 | 0.43 | 0.28 | 0.34 | -0.22 | 3.192 | 0.754 | 12.99 | 29.1 |
| 1.8 | 7.94 | 8.09 | 8.05 | -0.25 | -0.36 | -1.23 | 11.25 | 0.89 | 0.57 | 0.67 | 0.10 | -0.40 | 2.924 | 0.725 | 13.22 | 28.1 |
| 1.9 | 5.49 | 8.49 | 8.44 | -0.85 | -0.36 | -1.24 | 7.81 | 1.48 | 0.99 | 0.47 | -0.06 | -0.72 | 2.801 | 0.611 | 11.77 | 26.6 |
| 2.0 | 6.91 | 8.04 | 8.36 | -1.31 | -0.10 | -0.85 | 5.26 | 2.56 | 1.86 | -0.29 | -0.11 | -1.01 | 2.844 | 0.567 | 11.50 | 25.0 |
| 2.1 | 7.25 | 6.83 | 7.63 | -0.66 | -0.34 | -0.46 | 4.84 | 2.46 | 2.24 | -1.17 | 0.24 | -0.71 | 2.751 | 0.578 | 12.30 | 23.7 |
| 2.2 | 8.92 | 6.92 | 7.17 | 0.00 | -0.75 | -0.69 | 4.23 | 1.50 | 1.99 | -0.91 | -0.32 | -0.39 | 2.807 | 0.458 | 10.22 | 23.5 |
| 2.3 | 8.88 | 7.71 | 7.13 | 0.04 | -0.12 | -0.95 | 6.59 | 1.76 | 1.84 | -0.79 | -0.82 | -0.66 | 2.874 | 0.591 | 13.77 | 25.3 |
| 2.4 | 6.74 | 7.51 | 7.00 | 0.29 | 0.32 | -0.71 | 5.86 | 2.48 | 1.71 | -0.88 | -0.36 | -0.95 | 2.731 | 0.613 | 14.91 | 24.2 |
| 2.5 | 6.89 | 7.14 | 7.10 | 0.59 | 0.18 | -0.48 | 4.51 | 2.40 | 1.44 | -0.63 | -0.12 | -0.84 | 2.704 | 0.515 | 13.04 | 23.1 |
| 2.6 | 7.45 | 7.40 | 7.40 | 0.50 | 0.08 | -0.41 | 3.52 | 2.35 | 1.26 | -0.47 | -0.03 | -0.68 | 2.757 | 0.432 | 11.37 | 23.1 |
| 2.7 | 9.05 | 7.55 | 8.06 | 0.71 | -0.08 | -0.61 | 3.10 | 3.04 | 1.29 | -0.55 | -0.16 | -0.51 | 2.898 | 0.427 | 11.69 | 24.7 |
| 2.8 | 10.60 | 6.80 | 8.65 | 0.91 | 0.16 | -0.91 | 3.98 | 3.47 | 2.02 | -0.17 | -0.35 | -0.78 | 2.994 | 0.527 | 14.96 | 26.0 |
| 2.9 | 11.43 | 6.50 | 8.52 | 0.66 | 0.40 | -0.79 | 5.91 | 3.06 | 2.98 | -0.02 | -0.11 | -1.25 | 3.041 | 0.655 | 19.25 | 26.8 |
| 3.0 | 10.89 | 6.73 | 8.13 | 0.83 | 0.31 | -0.39 | 8.17 | 3.29 | 3.49 | -0.14 | 0.17 | -1.53 | 3.042 | 0.819 | 24.89 | 27.9 |
| 3.1 | 8.67 | 6.18 | 7.70 | 0.98 | 0.20 | 0.23 | 9.30 | 3.78 | 3.99 | 0.30 | 0.23 | -1.55 | 2.911 | 0.978 | 30.71 | 28.1 |
| 3.2 | 7.50 | 5.46 | 7.11 | 0.61 | 0.10 | 0.57 | 8.24 | 3.38 | 4.37 | 0.34 | 0.41 | -1.01 | 2.760 | 0.966 | 31.32 | 26.5 |
| 3.3 | 8.33 | 5.47 | 6.22 | 1.02 | -0.30 | 0.50 | 8.10 | 2.83 | 4.52 | 0.23 | 0.44 | -0.80 | 2.748 | 0.937 | 31.34 | 25.9 |
| 3.4 | 8.43 | 5.74 | 5.52 | 1.06 | -0.49 | 0.64 | 10.25 | 2.67 | 4.08 | 1.04 | 0.06 | -0.51 | 2.760 | 1.026 | 35.36 | 26.3 |
| 3.5 | 5.96 | 5.80 | 4.96 | 0.43 | -0.36 | 0.47 | 11.53 | 2.78 | 3.71 | 1.23 | -0.18 | -0.22 | 2.624 | 1.145 | 40.60 | 26.5 |
| 3.6 | 4.28 | 5.70 | 4.64 | 0.23 | -0.15 | 0.35 | 11.87 | 2.79 | 2.64 | 1.36 | -0.31 | -0.13 | 2.492 | 1.158 | 42.23 | 25.7 |
| 3.7 | 0.31 | 5.64 | 5.20 | -0.50 | 0.05 | 0.25 | 11.75 | 2.57 | 1.91 | 1.39 | -0.19 | 0.02 | 2.268 | 1.193 | 44.75 | 26.9 |
| 3.8 | -1.95 | 5.88 | 5.84 | -0.83 | -0.01 | 0.07 | 7.47 | 2.46 | 1.71 | 0.76 | -0.09 | 0.09 | 2.040 | 0.951 | 36.62 | 27.5 |
| 3.9 | -0.70 | 6.08 | 6.26 | -0.66 | 0.01 | -0.06 | 4.20 | 2.48 | 1.88 | 0.37 | -0.10 | 0.14 | 2.084 | 0.684 | 27.03 | 24.4 |
| 4.0 | 1.23 | 6.29 | 6.46 | -0.44 | 0.01 | -0.33 | 2.81 | 2.65 | 1.86 | 0.29 | -0.06 | 0.17 | 2.227 | 0.548 | 22.20 | 19.2 |
| 4.1 | 2.74 | 6.39 | 6.91 | -0.44 | -0.02 | -0.55 | 2.69 | 2.81 | 1.94 | 0.35 | -0.08 | -0.08 | 2.371 | 0.523 | 21.72 | 19.0 |
| 4.2 | 3.48 | 6.54 | 7.20 | -0.50 | 0.08 | -0.49 | 2.86 | 3.11 | 2.17 | 0.28 | -0.14 | -0.36 | 2.458 | 0.552 | 23.49 | 20.1 |
| 4.3 | 4.08 | 6.41 | 7.69 | -0.51 | 0.18 | -0.33 | 2.89 | 3.41 | 2.42 | 0.18 | -0.01 | -0.43 | 2.528 | 0.575 | 25.08 | 21.0 |
| 4.4 | 4.62 | 6.39 | 8.00 | -0.46 | 0.14 | -0.25 | 3.09 | 3.53 | 3.20 | 0.11 | 0.12 | -0.43 | 2.595 | 0.631 | 28.12 | 22.1 |
| 4.5 | 5.00 | 6.38 | 7.75 | -0.44 | 0.07 | -0.20 | 3.44 | 3.83 | 3.98 | 0.08 | 0.22 | -0.45 | 2.624 | 0.714 | 32.57 | 23.0 |
| 4.6 | 5.19 | 6.28 | 7.27 | -0.42 | -0.08 | -0.06 | 3.76 | 4.18 | 4.27 | 0.06 | 0.30 | -0.42 | 2.618 | 0.777 | 36.23 | 23.5 |
| 4.7 | 5.22 | 5.87 | 7.11 | -0.43 | -0.29 | -0.06 | 4.17 | 4.57 | 4.50 | 0.03 | 0.25 | -0.20 | 2.605 | 0.847 | 40.36 | 24.1 |
| 4.8 | 4.99 | 5.38 | 6.72 | -0.44 | -0.40 | -0.30 | 4.37 | 4.55 | 4.84 | -0.06 | 0.05 | -0.23 | 2.550 | 0.899 | 43.73 | 24.0 |
| 4.9 | 4.85 | 5.08 | 6.26 | -0.30 | -0.29 | -0.29 | 4.30 | 4.40 | 4.90 | -0.14 | -0.15 | -0.42 | 2.495 | 0.909 | 45.12 | 23.4 |
| 5.0 | 4.80 | 4.92 | 5.96 | -0.26 | -0.18 | -0.09 | 4.19 | 4.20 | 4.78 | 0.02 | -0.08 | -0.48 | 2.455 | 0.894 | 45.29 | 22.9 |
| 5.1 | 4.96 | 4.98 | 5.86 | -0.43 | -0.26 | -0.04 | 3.87 | 4.11 | 4.75 | -0.01 | -0.10 | -0.27 | 2.453 | 0.865 | 44.71 | 22.5 |
| 5.2 | 5.60 | 4.83 | 5.57 | -0.37 | -0.20 | -0.21 | 3.79 | 4.28 | 4.84 | -0.17 | -0.22 | -0.28 | 2.469 | 0.872 | 45.96 | 22.8 |
| 5.3 | 6.32 | 4.58 | 5.31 | -0.28 | -0.10 | -0.17 | 4.34 | 4.02 | 4.51 | -0.18 | -0.19 | -0.44 | 2.480 | 0.865 | 46.47 | 22.8 |
| 5.4 | 6.39 | 4.80 | 5.57 | -0.22 | -0.15 | 0.00 | 5.50 | 3.89 | 4.39 | -0.17 | -0.15 | -0.40 | 2.531 | 0.907 | 49.66 | 23.7 |
| 5.5 | 5.64 | 4.81 | 5.59 | -0.17 | -0.19 | 0.00 | 6.18 | 4.12 | 4.75 | -0.06 | -0.32 | -0.29 | 2.518 | 0.996 | 55.53 | 24.5 |
| 5.6 | 5.08 | 4.62 | 5.04 | -0.35 | 0.17 | -0.02 | 6.35 | 4.20 | 5.03 | 0.01 | -0.39 | -0.34 | 2.456 | 1.057 | 60.00 | 24.7 |
| 5.7 | 4.41 | 4.36 | 4.39 | -0.44 | 0.27 | 0.15 | 6.63 | 4.22 | 4.46 | -0.17 | -0.02 | -0.25 | 2.357 | 1.082 | 62.53 | 24.1 |
| 5.8 | 3.35 | 4.15 | 4.71 | -0.33 | 0.06 | 0.10 | 6.25 | 3.88 | 3.62 | -0.26 | 0.12 | -0.04 | 2.259 | 1.015 | 59.65 | 22.7 |
| 5.9 | 3.21 | 4.39 | 5.38 | -0.34 | -0.06 | 0.00 | 5.04 | 3.69 | 3.58 | -0.28 | 0.15 | 0.01 | 2.268 | 0.905 | 54.09 | 21.6 |
| 6.0 | 3.90 | 4.37 | 5.63 | -0.28 | -0.24 | -0.04 | 4.77 | 3.83 | 3.81 | -0.35 | 0.13 | 0.09 | 2.329 | 0.888 | 54.00 | 21.7 |
| 6.1 | 4.20 | 4.30 | 5.88 | -0.31 | -0.40 | -0.16 | 4.72 | 3.54 | 3.90 | -0.38 | -0.06 | 0.17 | 2.352 | 0.861 | 53.21 | 21.6 |
| 6.2 | 4.62 | 4.70 | 6.09 | -0.20 | -0.27 | -0.31 | 5.15 | 3.45 | 4.22 | -0.57 | -0.30 | 0.18 | 2.431 | 0.879 | 55.22 | 22.5 |
| 6.3 | 4.17 | 4.86 | 6.13 | -0.04 | -0.12 | -0.37 | 5.55 | 3.73 | 4.38 | -0.56 | -0.29 | 0.12 | 2.435 | 0.935 | 59.73 | 23.4 |
| 6.4 | 3.94 | 4.84 | 6.43 | 0.14 | -0.04 | -0.40 | 5.24 | 3.83 | 4.56 | -0.60 | -0.25 | 0.19 | 2.437 | 0.932 | 60.46 | 23.4 |
| 6.5 | 4.09 | 4.81 | 6.74 | 0.37 | -0.03 | -0.63 | 5.05 | 3.97 | 5.12 | -0.37 | -0.16 | 0.32 | 2.473 | 0.953 | 62.77 | 24.0 |
| 6.6 | 4.30 | 4.81 | 6.70 | 0.23 | -0.11 | -1.02 | 5.07 | 3.79 | 5.73 | -0.19 | -0.12 | 0.19 | 2.495 | 0.975 | 65.25 | 24.2 |
| 6.7 | 4.59 | 5.29 | 6.55 | 0.27 | -0.22 | -1.21 | 5.06 | 3.86 | 6.51 | -0.25 | -0.16 | -0.24 | 2.548 | 1.009 | 68.51 | 25.0 |
| 6.8 | 4.95 | 5.43 | 5.74 | 0.42 | -0.26 | -1.04 | 5.57 | 4.43 | 7.06 | -0.07 | -0.32 | -0.61 | 2.569 | 1.107 | 76.28 | 26.2 |
| 6.9 | 4.79 | 5.30 | 5.24 | 0.29 | -0.23 | -0.81 | 6.03 | 4.65 | 6.82 | 0.24 | -0.46 | -0.63 | 2.536 | 1.150 | 80.41 | 26.5 |
| 7.0 | 4.79 | 5.34 | 5.24 | -0.07 | -0.06 | -0.90 | 6.31 | 4.92 | 7.00 | 0.29 | -0.72 | -0.70 | 2.557 | 1.188 | 84.32 | 27.1 |
| 7.1 | 4.67 | 5.37 | 4.94 | -0.30 | 0.36 | -0.73 | 6.95 | 5.20 | 7.24 | 0.04 | -0.62 | -0.96 | 2.565 | 1.259 | 90.63 | 28.1 |
| 7.2 | 4.07 | 5.46 | 4.88 | -0.20 | 0.34 | -0.43 | 7.45 | 5.75 | 7.48 | -0.27 | -0.32 | -0.90 | 2.570 | 1.342 | 97.92 | 29.3 |
| 7.3 | 3.32 | 5.03 | 4.48 | 0.08 | 0.25 | -0.49 | 7.52 | 6.44 | 8.31 | -0.25 | -0.37 | -0.72 | 2.535 | 1.465 | 108.37 | 30.8 |
| 7.4 | 2.89 | 4.49 | 3.18 | 0.09 | 0.42 | -0.53 | 7.18 | 6.72 | 8.43 | -0.07 | -0.40 | -0.77 | 2.424 | 1.536 | 115.18 | 31.1 |
| 7.5 | 2.96 | 4.00 | 2.77 | -0.04 | 0.52 | -0.71 | 7.08 | 7.10 | 7.80 | -0.02 | -0.30 | -0.86 | 2.372 | 1.544 | 117.36 | 31.1 |
| 7.6 | 2.70 | 2.98 | 2.54 | -0.08 | 0.69 | -0.53 | 7.48 | 7.21 | 7.89 | -0.14 | -0.10 | -1.20 | 2.318 | 1.623 | 125.04 | 32.0 |
| 7.7 | 2.03 | 2.44 | 2.00 | -0.05 | 0.56 | -0.31 | 7.39 | 6.48 | 7.77 | -0.13 | 0.23 | -1.14 | 2.200 | 1.639 | 127.92 | 31.8 |
| 7.8 | 1.81 | 2.63 | 1.56 | -0.09 | 0.33 | -0.31 | 7.04 | 6.28 | 7.56 | -0.23 | 0.28 | -1.15 | 2.150 | 1.619 | 127.99 | 31.3 |
| 7.9 | 1.79 | 2.29 | 1.08 | 0.04 | 0.21 | -0.13 | 6.99 | 6.52 | 7.26 | -0.33 | 0.19 | -1.29 | 2.104 | 1.645 | 131.74 | 31.6 |
| 8.0 | 1.44 | 1.82 | 0.90 | 0.21 | 0.28 | 0.08 | 7.12 | 6.19 | 6.64 | -0.28 | 0.21 | -1.16 | 2.023 | 1.644 | 133.32 | 31.5 |
| 8.1 | 1.11 | 1.81 | 1.02 | 0.29 | 0.18 | 0.05 | 6.78 | 5.90 | 6.62 | -0.11 | 0.38 | -1.10 | 1.985 | 1.621 | 133.05 | 31.0 |
| 8.2 | 1.22 | 1.74 | 0.55 | 0.20 | -0.07 | 0.21 | 6.71 | 5.94 | 6.48 | 0.04 | 0.33 | -1.11 | 1.956 | 1.630 | 135.49 | 31.1 |
| 8.3 | 0.79 | 1.47 | 0.40 | 0.09 | -0.07 | 0.23 | 7.01 | 5.86 | 6.00 | 0.02 | 0.16 | -0.91 | 1.902 | 1.653 | 139.08 | 31.6 |
| 8.4 | 0.21 | 1.32 | 0.40 | 0.11 | -0.07 | 0.11 | 6.44 | 5.72 | 5.66 | 0.01 | 0.23 | -0.91 | 1.819 | 1.632 | 138.99 | 31.3 |
| 8.5 | 0.56 | 1.08 | 0.57 | 0.06 | -0.26 | 0.11 | 6.14 | 5.72 | 5.45 | 0.10 | 0.18 | -1.02 | 1.810 | 1.594 | 137.34 | 30.4 |
| 8.6 | 0.27 | 0.75 | 0.56 | -0.10 | -0.29 | 0.26 | 6.39 | 5.39 | 5.50 | 0.08 | -0.08 | -1.08 | 1.776 | 1.622 | 141.37 | 30.9 |
| 8.7 | 0.00 | 0.80 | 0.34 | -0.15 | -0.12 | 0.34 | 6.02 | 5.11 | 5.35 | -0.11 | -0.14 | -0.96 | 1.716 | 1.601 | 141.17 | 30.6 |
| 8.8 | -0.04 | 0.80 | 0.39 | 0.00 | -0.11 | 0.22 | 5.97 | 5.14 | 5.13 | -0.17 | -0.16 | -1.03 | 1.703 | 1.588 | 141.65 | 30.4 |
| 8.9 | -0.41 | 0.45 | 0.32 | -0.01 | 0.00 | 0.43 | 5.80 | 5.11 | 5.10 | -0.11 | -0.20 | -1.21 | 1.651 | 1.615 | 145.69 | 31.0 |
| 9.0 | -0.49 | 0.21 | 0.26 | 0.02 | 0.05 | 0.68 | 5.38 | 4.69 | 4.89 | -0.21 | -0.13 | -1.11 | 1.577 | 1.580 | 144.13 | 30.5 |
| 9.1 | -0.41 | 0.26 | 0.34 | 0.13 | 0.06 | 0.79 | 5.16 | 4.37 | 4.85 | -0.16 | -0.08 | -0.92 | 1.558 | 1.538 | 141.85 | 29.7 |
| 9.2 | -0.42 | 0.30 | 0.19 | 0.10 | -0.03 | 0.75 | 5.16 | 4.13 | 4.88 | -0.09 | -0.08 | -0.83 | 1.541 | 1.533 | 142.95 | 29.7 |
| 9.3 | -0.65 | 0.46 | 0.03 | 0.11 | 0.00 | 0.86 | 5.00 | 3.98 | 4.74 | -0.14 | -0.20 | -0.82 | 1.503 | 1.521 | 143.37 | 29.6 |
| 9.4 | -0.74 | 0.47 | -0.08 | 0.15 | 0.11 | 0.98 | 4.72 | 3.94 | 4.59 | -0.06 | -0.18 | -0.62 | 1.466 | 1.505 | 143.43 | 29.8 |
| 9.5 | -0.67 | 0.53 | -0.17 | 0.11 | 0.10 | 0.89 | 4.49 | 3.80 | 4.40 | -0.06 | -0.11 | -0.43 | 1.437 | 1.472 | 141.76 | 29.3 |
| 9.6 | -0.70 | 0.65 | -0.18 | 0.17 | 0.08 | 0.80 | 4.44 | 3.86 | 4.23 | -0.02 | -0.18 | -0.43 | 1.432 | 1.458 | 141.90 | 29.0 |
| 9.7 | -0.84 | 0.41 | -0.25 | 0.05 | 0.22 | 0.83 | 4.23 | 3.96 | 4.12 | 0.08 | -0.20 | -0.40 | 1.393 | 1.473 | 144.79 | 29.7 |
| 9.8 | -0.83 | 0.28 | -0.31 | -0.03 | 0.30 | 0.84 | 3.95 | 3.63 | 3.95 | -0.06 | -0.07 | -0.36 | 1.336 | 1.440 | 142.99 | 29.3 |
| 9.9 | -0.82 | 0.39 | -0.44 | 0.08 | 0.25 | 0.90 | 3.82 | 3.46 | 3.77 | -0.11 | 0.05 | -0.28 | 1.305 | 1.411 | 141.61 | 29.1 |
| 10.0 | -0.88 | 0.46 | -0.39 | 0.09 | 0.17 | 0.86 | 3.51 | 3.42 | 3.37 | -0.05 | 0.11 | -0.14 | 1.260 | 1.363 | 138.15 | 28.6 |
| 10.1 | -0.63 | 0.45 | -0.12 | 0.07 | 0.05 | 0.82 | 3.13 | 3.38 | 3.25 | -0.05 | 0.08 | -0.08 | 1.255 | 1.296 | 132.66 | 26.8 |
| 10.2 | -0.26 | 0.44 | -0.05 | 0.04 | 0.08 | 0.78 | 3.15 | 3.28 | 3.30 | -0.08 | -0.05 | 0.02 | 1.281 | 1.266 | 130.88 | 25.5 |
| 10.3 | -0.27 | 0.48 | -0.14 | 0.10 | 0.16 | 0.71 | 3.29 | 3.19 | 3.23 | -0.16 | -0.02 | 0.06 | 1.277 | 1.267 | 132.28 | 25.5 |
| 10.4 | -0.32 | 0.53 | -0.12 | 0.24 | 0.15 | 0.65 | 3.12 | 3.16 | 3.08 | -0.11 | 0.04 | 0.14 | 1.255 | 1.244 | 131.09 | 25.2 |
| 10.5 | -0.09 | 0.53 | -0.13 | 0.24 | 0.13 | 0.56 | 2.98 | 3.15 | 2.92 | 0.05 | 0.03 | 0.19 | 1.249 | 1.207 | 128.47 | 24.2 |
| 10.6 | 0.11 | 0.55 | 0.03 | 0.11 | 0.17 | 0.44 | 3.13 | 3.10 | 2.72 | 0.09 | 0.06 | 0.21 | 1.268 | 1.175 | 126.27 | 22.9 |
| 10.7 | 0.04 | 0.52 | 0.21 | 0.05 | 0.14 | 0.34 | 3.33 | 3.16 | 2.74 | -0.01 | 0.14 | 0.16 | 1.293 | 1.190 | 129.02 | 22.8 |
| 10.8 | -0.18 | 0.39 | 0.21 | 0.17 | 0.07 | 0.30 | 3.31 | 3.08 | 2.79 | -0.05 | 0.10 | 0.12 | 1.265 | 1.209 | 132.35 | 23.4 |
| 10.9 | -0.20 | 0.36 | 0.16 | 0.19 | 0.10 | 0.23 | 3.12 | 2.97 | 2.71 | 0.10 | 0.09 | 0.10 | 1.234 | 1.189 | 131.37 | 23.2 |
| 11.0 | -0.22 | 0.34 | 0.23 | 0.08 | 0.09 | 0.18 | 3.15 | 2.88 | 2.58 | 0.10 | 0.15 | -0.02 | 1.222 | 1.174 | 130.92 | 22.6 |
| 11.1 | -0.33 | 0.31 | 0.29 | 0.06 | 0.03 | 0.26 | 2.96 | 2.79 | 2.54 | 0.07 | 0.17 | -0.11 | 1.195 | 1.156 | 130.08 | 22.4 |
| 11.2 | -0.25 | 0.25 | 0.38 | 0.05 | -0.05 | 0.32 | 2.83 | 2.63 | 2.49 | 0.06 | 0.15 | -0.09 | 1.180 | 1.124 | 127.64 | 21.7 |
| 11.3 | -0.21 | 0.34 | 0.46 | 0.04 | -0.06 | 0.34 | 2.72 | 2.40 | 2.51 | 0.04 | 0.07 | -0.05 | 1.172 | 1.085 | 124.28 | 20.7 |
| 11.4 | -0.10 | 0.52 | 0.42 | 0.05 | -0.03 | 0.34 | 2.68 | 2.33 | 2.60 | 0.05 | 0.06 | -0.07 | 1.190 | 1.065 | 123.08 | 20.0 |
| 11.5 | -0.08 | 0.63 | 0.26 | 0.03 | -0.04 | 0.37 | 2.69 | 2.33 | 2.45 | 0.03 | 0.09 | -0.03 | 1.178 | 1.058 | 123.30 | 20.0 |
| 12.0 | 0.06 | 0.97 | 0.70 | 0.06 | -0.07 | 0.27 | 2.35 | 2.40 | 2.18 | 0.05 | -0.04 | 0.13 | 1.216 | 0.950 | 115.49 | 16.9 |
| 12.5 | 0.19 | 0.94 | 1.17 | 0.04 | 0.06 | 0.18 | 2.36 | 2.40 | 2.43 | 0.05 | -0.08 | 0.08 | 1.281 | 0.935 | 118.45 | 16.2 |
| 13.0 | 0.30 | 0.66 | 0.98 | -0.06 | 0.10 | 0.27 | 2.17 | 2.60 | 2.75 | 0.09 | 0.07 | -0.03 | 1.272 | 0.985 | 129.77 | 17.4 |
| 13.5 | 0.28 | 0.52 | 0.48 | 0.03 | -0.03 | 0.07 | 1.96 | 2.01 | 2.28 | -0.06 | 0.00 | -0.10 | 1.130 | 0.923 | 126.29 | 16.2 |
| 14.0 | 0.32 | 0.94 | 0.57 | -0.02 | 0.05 | 0.18 | 1.88 | 1.94 | 2.15 | 0.02 | 0.05 | -0.02 | 1.160 | 0.858 | 121.73 | 14.4 |
| 14.5 | 0.49 | 0.93 | 0.84 | 0.08 | -0.01 | 0.18 | 1.81 | 2.07 | 2.23 | 0.08 | 0.03 | -0.02 | 1.209 | 0.843 | 123.88 | 13.7 |
| 15.0 | 0.65 | 0.99 | 0.64 | -0.09 | 0.06 | 0.16 | 1.91 | 1.92 | 2.29 | -0.01 | -0.03 | 0.08 | 1.212 | 0.841 | 127.84 | 13.5 |
| 15.5 | 0.78 | 0.86 | 0.56 | -0.02 | 0.09 | 0.05 | 1.94 | 1.92 | 2.17 | -0.14 | -0.06 | 0.02 | 1.199 | 0.838 | 131.70 | 13.4 |
| 16.0 | 0.70 | 1.12 | 0.53 | 0.04 | 0.02 | 0.13 | 2.05 | 1.99 | 2.10 | -0.06 | 0.00 | 0.06 | 1.220 | 0.839 | 135.98 | 13.6 |
| 16.5 | 0.66 | 1.05 | 0.78 | 0.14 | 0.10 | 0.06 | 1.99 | 2.23 | 1.97 | 0.06 | 0.09 | -0.03 | 1.237 | 0.835 | 139.68 | 13.4 |
| 17.0 | 0.72 | 1.13 | 0.83 | 0.01 | 0.01 | 0.12 | 2.19 | 2.36 | 2.08 | 0.08 | 0.09 | -0.07 | 1.280 | 0.863 | 148.72 | 13.9 |
| 17.5 | 0.68 | 0.88 | 0.63 | -0.05 | -0.06 | 0.11 | 2.33 | 2.44 | 2.34 | 0.03 | 0.09 | 0.05 | 1.267 | 0.935 | 165.88 | 15.8 |
| 18.0 | 0.25 | 0.71 | 0.59 | 0.04 | -0.09 | 0.08 | 2.50 | 2.47 | 2.28 | 0.07 | -0.04 | -0.04 | 1.222 | 0.988 | 180.17 | 17.4 |
| 18.5 | 0.15 | 0.50 | 0.57 | 0.08 | 0.08 | 0.14 | 2.25 | 2.43 | 2.28 | -0.02 | 0.03 | -0.14 | 1.174 | 0.988 | 185.22 | 17.8 |
| 19.0 | 0.00 | 0.25 | 0.35 | 0.01 | -0.04 | 0.18 | 2.07 | 2.26 | 2.34 | 0.02 | 0.03 | 0.00 | 1.102 | 1.007 | 193.94 | 19.1 |
| 19.5 | -0.05 | 0.27 | 0.20 | -0.02 | 0.03 | 0.15 | 2.09 | 2.31 | 2.25 | 0.00 | 0.02 | 0.00 | 1.086 | 1.020 | 201.68 | 19.6 |
| 20.0 | -0.13 | 0.17 | 0.09 | 0.01 | -0.03 | 0.16 | 1.88 | 2.07 | 2.04 | 0.07 | 0.10 | 0.06 | 1.010 | 0.989 | 200.46 | 19.7 |
| 20.5 | -0.12 | 0.10 | 0.00 | 0.00 | -0.03 | 0.17 | 1.70 | 2.15 | 2.06 | 0.01 | 0.01 | 0.10 | 0.991 | 0.995 | 206.69 | 20.3 |
| 21.0 | -0.10 | -0.05 | -0.14 | -0.04 | 0.00 | 0.15 | 1.58 | 2.04 | 1.89 | 0.05 | 0.04 | 0.14 | 0.934 | 0.985 | 209.61 | 20.9 |
| 21.5 | -0.11 | -0.23 | -0.20 | -0.07 | -0.04 | 0.06 | 1.53 | 1.95 | 1.84 | -0.01 | 0.04 | 0.13 | 0.895 | 0.990 | 215.70 | 21.7 |
| 22.0 | -0.10 | -0.19 | -0.10 | -0.01 | 0.00 | 0.06 | 1.60 | 1.71 | 1.79 | 0.01 | 0.02 | 0.09 | 0.888 | 0.959 | 213.78 | 20.8 |
| 22.5 | -0.13 | -0.22 | -0.38 | 0.01 | -0.03 | 0.06 | 1.44 | 1.61 | 1.71 | -0.03 | 0.05 | 0.06 | 0.825 | 0.962 | 219.35 | 22.4 |
| 23.0 | -0.19 | -0.21 | -0.46 | 0.04 | -0.03 | 0.12 | 1.43 | 1.51 | 1.52 | 0.00 | 0.03 | 0.14 | 0.784 | 0.949 | 221.14 | 23.4 |
| 23.5 | -0.27 | -0.21 | -0.45 | 0.00 | -0.07 | 0.03 | 1.37 | 1.46 | 1.41 | 0.00 | -0.01 | 0.11 | 0.754 | 0.938 | 223.32 | 23.9 |

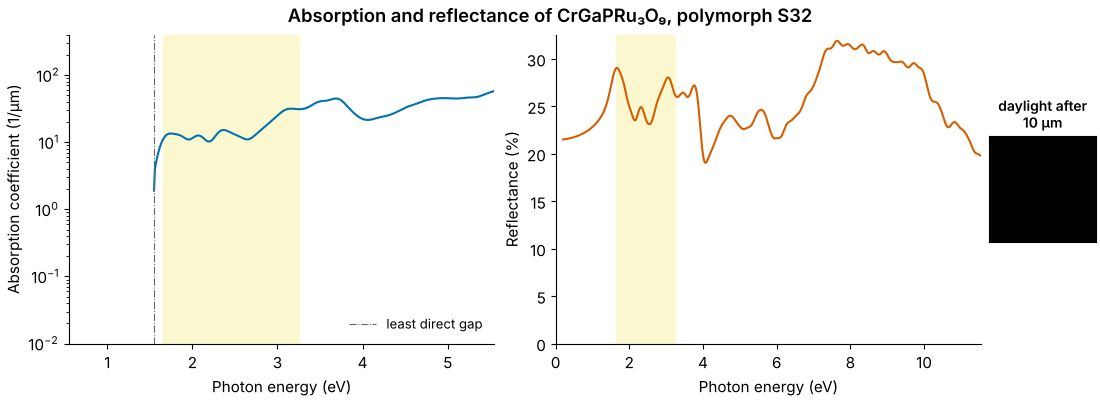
The absorption coefficient of the mean permittivity (left), and the reflectance face on as a mean over polarisations, smoothed by 0.05 eV (middle), moved up by 0.86 eV to HSE06's gap. Yellow marks the visible range. The square is the colour of daylight after 10 µm of the crystal, with no loss to reflection.

Daylight that has passed 10 µm of the crystal has the CIELAB coordinates L* 0, a* 0, b* 0, which is black. With no shift it has L* 0, a* 0, b* 0, which is black. Daylight and the eye are the CIE's standards, D65 and the observer of 1931.

These are the most prominent peaks of the mean ε₂ between bands below 12 eV, after smoothing by 0.1 eV. The shares are those of the transitions within 0.25 eV of each, by the shells on which they start and end.

| Energy (eV) | ε₂ | Largest shares |
| --- | --- | --- |
| 1.76 | 4.08 | Ru d → Ru d 60%, O p → Ru d 17% and Ru d → O p 13% |
| 3.50 | 5.77 | Ru d → Ru d 49%, O p → Ru d 16% and Ru d → O p 11% |
| 5.60 | 5.05 | Ru d → Ru d 23%, O p → Ru d 23% and Ru d → Cr d 10% |
| 7.50 | 7.40 | O p → Ru d 37%, O p → O p 13% and O p → Cr d 11% |

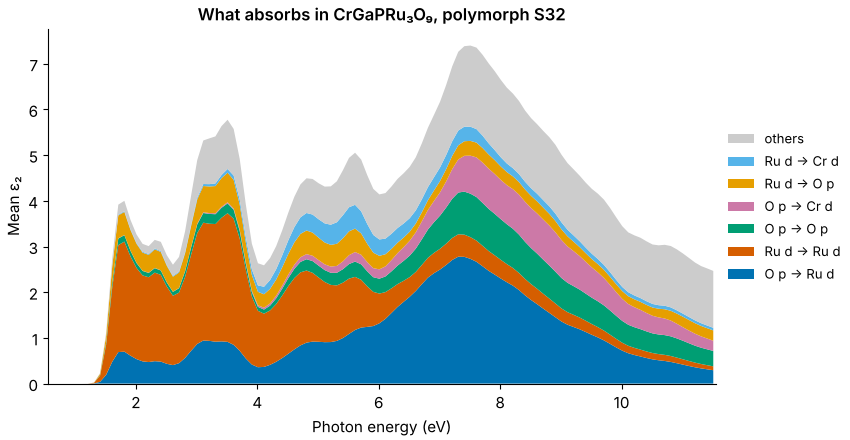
The mean ε₂, moved up by 0.86 eV to HSE06's gap, smoothed by 0.1 eV and split by the shells on which its transitions start and end. The shares are those at the coarser mesh's points, by the states' weights in the atoms' spheres.

#### Energy loss and films

A fast electron loses energy in proportion to −Im(1/ε), which peaks at a plasmon, where ε₁ passes through zero. A peak at which ε₁ stays far from zero comes from transitions between bands, and the main plasmon can lie above the range shown. Local fields, which are left out, move such peaks, and transitions above 30 eV count here only by their static part. The curve is highest near the end of its range, and isn't reliable there, since local fields can damp such a rise strongly and the calculated bands are running out.

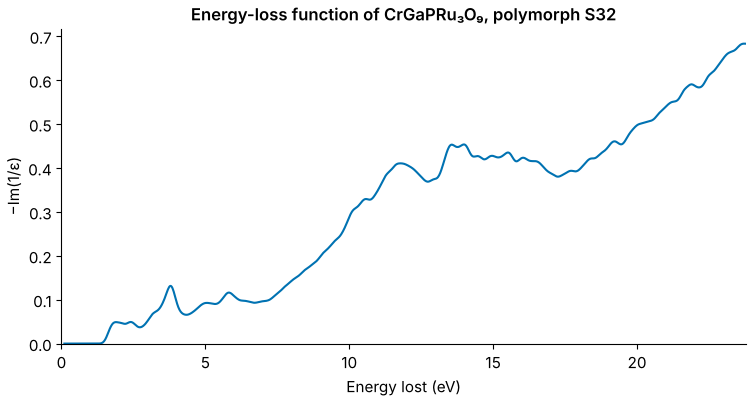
The loss function of the mean permittivity, as fast electrons would see it at small angles, moved up by 0.86 eV to HSE06's gap, smoothed by 0.1 eV.

| Peak (eV) | −Im(1/ε) | ε₁ there | ε₂ there |
| --- | --- | --- | --- |
| 13.98 | 0.45 | 0.60 | 2.01 |

A free-standing film of thickness d passes the share |(1 − r²) e^(iδ) / (1 − r² e^(2iδ))|² of the light, with r = (√ε − 1)/(√ε + 1) and δ = 2π √ε d/λ. The table gives it in %, for the mean permittivity.

| Wavelength (nm) | 50 nm | 200 nm | 1000 nm |
| --- | --- | --- | --- |
| 193 | 3.2 | 0.0 | 0.0 |
| 248 | 7.3 | 0.0 | 0.0 |
| 355 | 8.6 | 0.0 | 0.0 |
| 405 | 13.7 | 0.2 | 0.0 |
| 486 | 27.7 | 5.3 | 0.0 |
| 589 | 26.1 | 5.5 | 0.0 |
| 656 | 25.5 | 5.4 | 0.0 |
| 1064 | 50.6 | 85.5 | 37.4 |
| 1550 | 69.2 | 53.6 | 44.6 |
| 2500 | 85.4 | 41.4 | 62.3 |

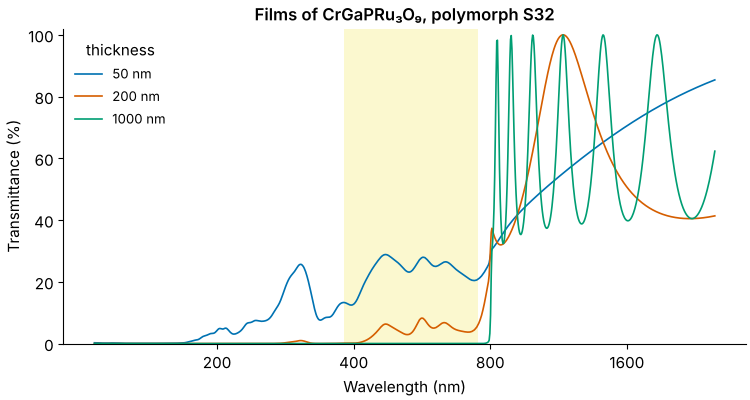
The transmittance of free-standing films of fine grains, with their interference fringes, moved up by 0.86 eV to HSE06's gap. Yellow marks the visible range.

#### Refractive index

Under the gap the principal indices are the roots of the tensor's eigenvalues, and the birefringence is the greatest less the least. The lattice's part, which lowers the index in the infrared, is left out.

| Wavelength (nm) | Least | Middle | Greatest | Mean | Birefringence |
| --- | --- | --- | --- | --- | --- |
| 1064 | 2.478 | 2.762 | 3.471 | 2.903 | 0.993 |
| 1550 | 2.438 | 2.698 | 3.265 | 2.801 | 0.827 |
| 2500 | 2.420 | 2.670 | 3.188 | 2.759 | 0.768 |
| 5000 | 2.412 | 2.658 | 3.157 | 2.742 | 0.745 |

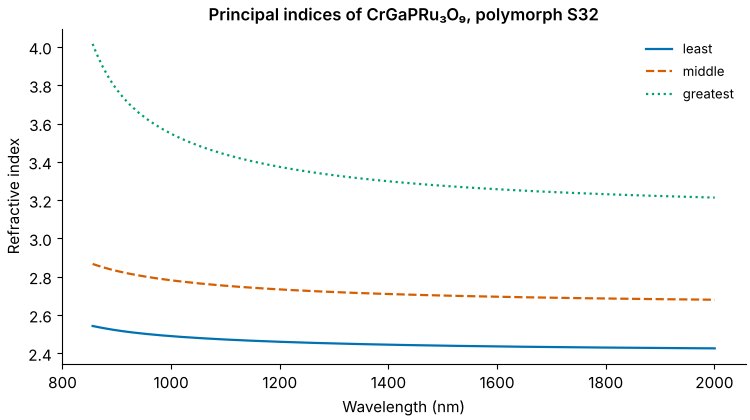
The three principal refractive indices where the crystal doesn't absorb by direct transitions, moved up by 0.86 eV to HSE06's gap. The lattice's part is left out.

Up to 1.16 eV the mean permittivity fits Sellmeier's form n² = 5.6248 + 1.9625 λ²/(λ² − 0.38510), with λ in µm, and misses by 1.2e-03 as a root mean square. From it come the group index, n − λ dn/dλ, and the dispersion of the group velocity, λ³/(2πc²) d²n/dλ². The lattice's part, which turns the dispersion negative in the infrared, is left out.

| Wavelength (nm) | Index | Group index | Dispersion (fs²/mm) |
| --- | --- | --- | --- |
| 1550 | 2.822 | 2.980 | 1609 |
| 2500 | 2.778 | 2.827 | 710 |

#### As a solar absorber

A film of thickness d with a mirror behind it absorbs the share 1 − exp(−2αd) of each energy in the standard spectrum AM1.5G (ASTM G173, 1000 W/m²), which gives its short-circuit current J. Its dark current is taken as the emission of a perfect absorber with its gap of 1.4169 eV, without spin–orbit coupling, at 300 K: J₀ = 2πq (kT)³ (x² + 2x + 2) exp(−x)/(h³c²) = 1.34e-18 mA/cm², with q the electron's charge and x the gap over kT. So a weak edge lowers the current, and isn't allowed to raise the open-circuit voltage, V = kT ln(J/J₀ + 1)/q. The efficiency is the greatest power on the diode's curve, J × V × the fill factor, over the sunlight's. All the sunlight above the gap would give 32.2 mA/cm² and 33.2%, which is Shockley and Queisser's limit. Defects, reflection and transport are left out.

| Thickness (nm) | J (mA/cm²) | Share of the light above the gap (%) | V (V) | Fill factor | Efficiency (%) |
| --- | --- | --- | --- | --- | --- |
| 50 | 19.23 | 60 | 1.140 | 0.893 | 19.6 |
| 100 | 24.51 | 76 | 1.147 | 0.894 | 25.1 |
| 200 | 26.78 | 83 | 1.149 | 0.894 | 27.5 |
| 500 | 27.24 | 85 | 1.149 | 0.894 | 28.0 |
| 1000 | 27.26 | 85 | 1.149 | 0.894 | 28.0 |
| 2000 | 27.26 | 85 | 1.149 | 0.894 | 28.0 |
| 5000 | 27.26 | 85 | 1.149 | 0.894 | 28.0 |

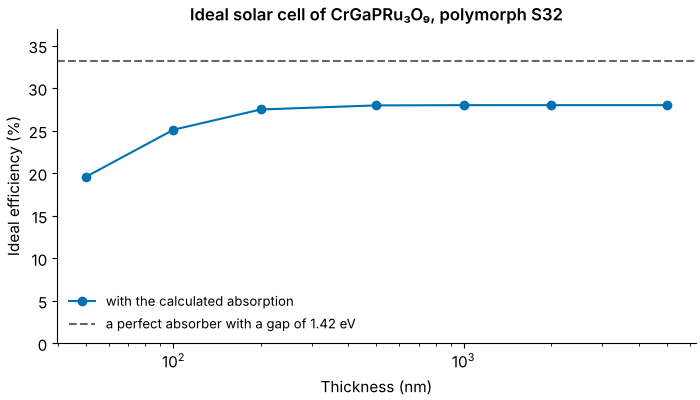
An ideal solar cell's efficiency against the film's thickness, with two passes of the light and a perfect absorber's dark current.

#### Error bars

Each value was found again from the coarser mesh's spectrum, and with the gap raised by its own error bar. Its error bar is the root of the sum of the two changes' squares. That covers the sampling of the Brillouin zone alone. The last column has each value with r²SCAN+rVV10+U's own gap. Neither covers excitons, local fields or the lattice's motion.

|  | Finer mesh | Coarser mesh | Gap raised by its error bar | ± | With no shift |
| --- | --- | --- | --- | --- | --- |
| Mean electronic permittivity after the shift | 7.586 | 7.521 | 7.566 | 0.067 | 9.481 |
| Least principal permittivity | 5.805 | 5.798 | 5.795 | 0.013 | 6.706 |
| Greatest principal permittivity | 9.905 | 9.707 | 9.873 | 0.200 | 13.314 |
| Mean index at 1064 nm | 2.9033 | 2.8899 | 2.8962 | 0.0153 | – |
| Birefringence at 1064 nm without local fields | 0.9930 | 0.9540 | 0.9827 | 0.0403 | – |
| Energy at which absorption first reaches 1 per µm (eV) | 1.549 | 1.549 | 1.564 | 0.015 | 0.691 |
| Absorption 0.5 eV above the least direct gap (1/µm) | 12.45 | 10.70 | 12.53 | 1.76 | 6.93 |
| Absorption 1 eV above the least direct gap (1/µm) | 12.23 | 13.11 | 12.30 | 0.88 | 7.80 |
| Ideal solar efficiency of a 500 nm film (%) | 27.98 | 27.98 | 27.77 | 0.21 | 16.20 |
| Ideal solar efficiency of a 2 µm film (%) | 28.01 | 28.01 | 27.87 | 0.13 | 16.31 |
| Solar limit of a perfect absorber with the same gap (%) | 33.19 | 33.19 | 33.02 | 0.17 | 17.36 |
| Reflectance at 589 nm (%) | 23.64 | 23.41 | 23.85 | 0.31 | 28.26 |

The error bar of HSE06's gaps is the 0.0129 eV between its two meshes, and covers the mesh alone.

#### Limits

The least gap is 0.13 eV under the least direct one, and absorption between the two, which needs a phonon, a turned spin or both, is left out.

The shift rests on HSE06. Another hybrid can give another gap, which the error bars don't cover.

Local fields differ between the axes, so they can change the birefringence by far more than its error bar here. A self-consistent response to a field includes them, and this spectrum doesn't.

Gaussians at a few k-points give the absorption just above the edge as separate bumps, and what they spill under the least direct gap is cut from ε₂ but kept in ε₁. So the onset and any thin film's efficiency are rough.

Transitions within an open shell (d–d or f–f), which are weak but can set a crystal's colour, aren't described by independent electrons. Nor are the multiplets and the pull of a hole left in such a shell, so an edge that starts on one is rough.



```

mean index at 1064 nm: 2.945, not 2.903 (1% more)
local fields are still left out, and the other values, tables and pictures keep the first bands
wall time: 965 s on 16 CPU cores (Intel(R) Xeon(R) Processor)
```

Not in the ±: the run with spin–orbit coupling ended with another net spin moment than the run without it (8.0 μB against 4.0), so the gap's change includes a change of the spins, and is unreliable.

Further known sources of error: the limited number of empty bands; the electrons' incomplete convergence.

## Carrier masses of CrGaPRu3O9 (S32)

The bands are VASP's, in r²SCAN, with a Hubbard U where the polymorph has one.

The values are those of state S32, which stands for the polymorph.

### The bands

The cell, in Å, is the one relaxed in r²SCAN+rVV10, with 30 atoms. Tensors below are in its Cartesian frame, directions in square brackets are the nearest short multiples of its vectors, within 8°, and k-points are fractions of its reciprocal vectors.

```
    5.7168     0.0029     0.0048
   -2.8463     6.3910    -0.0105
   -1.4956    -2.6329     8.2881
```

The density was found in r²SCAN+U without spin–orbit coupling, in VASP, with plane waves to 500 eV on a 5×4×3 mesh. rVV10, which serves the forces, is left out. U − J is 2.3 eV on Cr d, as fixed by matching HSE06's moment in this compound; 1.2 eV on Ru d, as fixed by matching half of HSE06's gap in this compound. The moments were started parallel, which needn't be the lowest order, and the cell ended with 8.0 μB. That state is kept at every temperature. That parts the two spins' edges by 9 meV for holes and 151 meV for electrons. Once heat disorders the moments both spins would count alike, which can double a band's effective density of states and add up to (k/e) ln 2 to the size of its Seebeck coefficient.

VASP printed these iterations, with the energy, its change and the residuals:

```
       N       E                     dE             d eps       ncg     rms          rms(c)
DAV:   1     0.583623296727E+04    0.58362E+04   -0.13179E+05 21892   0.209E+03
DAV:   2     0.615053894282E+03   -0.52212E+04   -0.50183E+04 22324   0.107E+03
DAV:   3    -0.393184170408E+03   -0.10082E+04   -0.94075E+03 36962   0.444E+02
DAV:   4    -0.515818603025E+03   -0.12263E+03   -0.11530E+03 41120   0.197E+02
DAV:   5    -0.528496633934E+03   -0.12678E+02   -0.11603E+02 40720   0.488E+01
DAV:   6    -0.531073305758E+03   -0.25767E+01   -0.23708E+01 41144   0.175E+01    0.548E+01
DAV:   7    -0.370920292410E+03    0.16015E+03   -0.11725E+02 36784   0.809E+01    0.286E+01
DAV:   8    -0.367973525126E+03    0.29468E+01   -0.33690E+01 37476   0.314E+01    0.196E+01
DAV:   9    -0.369438856808E+03   -0.14653E+01   -0.71636E+00 39712   0.147E+01    0.153E+01
DAV:  10    -0.370383252651E+03   -0.94440E+00   -0.14092E+00 37888   0.841E+00    0.959E+00
DAV:  11    -0.370959842190E+03   -0.57659E+00   -0.11365E+00 38600   0.637E+00    0.307E+00
DAV:  12    -0.371054255742E+03   -0.94414E-01   -0.24033E-01 37320   0.400E+00    0.137E+00
DAV:  13    -0.371062480235E+03   -0.82245E-02   -0.77182E-02 39264   0.183E+00    0.980E-01
DAV:  14    -0.371064215541E+03   -0.17353E-02   -0.11463E-02 39120   0.798E-01    0.899E-01
DAV:  15    -0.371064055976E+03    0.15956E-03   -0.49691E-03 38184   0.456E-01    0.671E-01
DAV:  16    -0.371064423840E+03   -0.36786E-03   -0.36849E-03 39376   0.406E-01    0.266E-01
DAV:  17    -0.371064345378E+03    0.78462E-04   -0.11882E-03 33816   0.187E-01    0.182E-01
DAV:  18    -0.371064293416E+03    0.51962E-04   -0.57699E-04 26976   0.155E-01    0.103E-01
DAV:  19    -0.371064346855E+03   -0.53439E-04   -0.36943E-04 22618   0.140E-01    0.552E-02
DAV:  20    -0.371064407168E+03   -0.60313E-04   -0.26925E-04 20528   0.115E-01    0.389E-02
DAV:  21    -0.371064487038E+03   -0.79870E-04   -0.10181E-04 17042   0.106E-01    0.397E-02
DAV:  22    -0.371064601858E+03   -0.11482E-03   -0.60213E-04 23280   0.115E-01    0.347E-02
DAV:  23    -0.371064506476E+03    0.95382E-04   -0.21541E-04 17568   0.117E-01    0.395E-02
DAV:  24    -0.371064527768E+03   -0.21292E-04   -0.32304E-05 14872   0.611E-02    0.426E-02
DAV:  25    -0.371064578221E+03   -0.50453E-04   -0.19900E-05 14192   0.617E-02    0.681E-02
DAV:  26    -0.371064704790E+03   -0.12657E-03   -0.54072E-04 19968   0.954E-02    0.537E-02
DAV:  27    -0.371064625375E+03    0.79415E-04   -0.21307E-04 15474   0.116E-01    0.865E-02
DAV:  28    -0.371064627861E+03   -0.24858E-05   -0.26375E-05 13928   0.538E-02
   1 F= -.37106463E+03 E0= -.37106463E+03  d E =-.149489E-20  mag=     8.0000
```

Transport needs the bands' slopes within a few kT of each edge, which a uniform mesh smooths over where a valley is narrow. So the levels were found on an 8×8×6 mesh. No band bends sharply enough near an edge to need a finer spacing there. The mesh has 196 distinct k-points. 20 valence and 7 conduction levels come within 1.2 eV of the edges, and BoltzTraP2 fitted each by a Fourier series that reaches 92 Å in real space. The density, the levels and the fit took 7330 s on 16 CPUs (AMD EPYC).

These are the levels in eV that VASP returned at the 160 k-points that come nearest to either edge, with the nearest first. V1 is the highest valence level and C1 the lowest conduction level.

| k | V3 | V2 | V1 | C1 | C2 | C3 |
| --- | --- | --- | --- | --- | --- | --- |
| (0.5, 0.5, 0) | 8.0038 | 8.0662 | 8.0945 | 8.7594 | 8.9104 | 8.9902 |
| (0.375, 0, 0.5) | 7.8663 | 8.2383 | 8.2610 | 8.9402 | 8.9833 | 9.0226 |
| (0.5, 0.5, 0.167) | 7.9923 | 8.0786 | 8.1061 | 8.7644 | 8.9152 | 8.9857 |
| (0.375, 0, 0.333) | 7.8498 | 8.2348 | 8.2570 | 8.9215 | 9.0009 | 9.0340 |
| (0.375, 0, −0.333) | 7.8812 | 8.2314 | 8.2568 | 8.9541 | 8.9594 | 9.0159 |
| (0.25, 0, 0.5) | 7.8887 | 8.2515 | 8.2565 | 8.9722 | 9.0305 | 9.0350 |
| (0.25, 0, −0.333) | 7.9097 | 8.2442 | 8.2526 | 8.9924 | 9.0013 | 9.0199 |
| (0.5, 0, 0.5) | 7.8440 | 8.2192 | 8.2521 | 8.9391 | 8.9576 | 9.0292 |
| (0.375, 0, −0.167) | 7.8863 | 8.2211 | 8.2501 | 8.9306 | 8.9710 | 9.0218 |
| (0.5, 0, 0.333) | 7.8456 | 8.2158 | 8.2494 | 8.9286 | 8.9630 | 9.0309 |
| (0.25, 0.125, 0.5) | 7.8800 | 8.2328 | 8.2484 | 8.9739 | 9.0259 | 9.0307 |
| (0.375, 0, 0.167) | 7.8499 | 8.2234 | 8.2482 | 8.9095 | 9.0011 | 9.0375 |
| (0.375, 0.125, −0.333) | 7.8636 | 8.2196 | 8.2477 | 8.8972 | 9.0090 | 9.0195 |
| (0.5, 0.5, 0.333) | 7.9706 | 8.1021 | 8.1302 | 8.7758 | 8.9276 | 8.9648 |
| (0.25, 0.125, −0.333) | 7.8960 | 8.2324 | 8.2470 | 8.9510 | 9.0242 | 9.0251 |
| (0.25, 0, 0.333) | 7.8702 | 8.2435 | 8.2465 | 8.9527 | 9.0425 | 9.0593 |
| (0.375, −0.125, 0.333) | 7.8752 | 8.2353 | 8.2458 | 8.8721 | 9.0175 | 9.0395 |
| (0.375, 0, 0) | 7.8701 | 8.2164 | 8.2453 | 8.9126 | 8.9873 | 9.0321 |
| (0.375, 0.125, 0.5) | 7.8544 | 8.2165 | 8.2453 | 8.9183 | 9.0026 | 9.0225 |
| (0.375, −0.125, 0.5) | 7.8873 | 8.2359 | 8.2453 | 8.8994 | 9.0098 | 9.0134 |
| (0.25, −0.125, 0.5) | 7.8939 | 8.2347 | 8.2447 | 8.9487 | 9.0267 | 9.0396 |
| (0.5, 0, 0.167) | 7.8517 | 8.2076 | 8.2436 | 8.9157 | 8.9660 | 9.0365 |
| (0.5, 0.125, −0.333) | 7.8444 | 8.2150 | 8.2426 | 8.8743 | 9.0164 | 9.0170 |
| (0.25, 0, −0.167) | 7.9145 | 8.2298 | 8.2414 | 8.9708 | 9.0127 | 9.0216 |
| (0.5, 0, 0) | 7.8546 | 8.2029 | 8.2406 | 8.9112 | 8.9657 | 9.0398 |
| (0.5, 0.5, 0.5) | 7.9599 | 8.1138 | 8.1428 | 8.7826 | 8.9374 | 8.9534 |
| (0.5, 0.375, −0.167) | 7.9718 | 8.1111 | 8.1390 | 8.7836 | 8.9301 | 9.0074 |
| (0.5, 0.375, 0) | 7.9882 | 8.0911 | 8.1189 | 8.7838 | 8.9262 | 9.0147 |
| (0.5, 0.125, 0.5) | 7.8603 | 8.2108 | 8.2385 | 8.8952 | 9.0034 | 9.0155 |
| (0.375, 0.125, −0.167) | 7.8677 | 8.2099 | 8.2383 | 8.8912 | 9.0066 | 9.0256 |
| (0.375, −0.375, 0.167) | 7.9794 | 8.1204 | 8.1372 | 8.7861 | 8.9538 | 9.0247 |
| (0.25, −0.125, 0.333) | 7.8875 | 8.2256 | 8.2367 | 8.9223 | 9.0350 | 9.0713 |
| (0.25, 0.125, 0.333) | 7.8634 | 8.2219 | 8.2350 | 8.9917 | 9.0121 | 9.0418 |
| (0.375, −0.125, 0.167) | 7.8887 | 8.2184 | 8.2344 | 8.8595 | 9.0144 | 9.0515 |
| (0.25, 0.125, −0.167) | 7.8993 | 8.2206 | 8.2339 | 8.9415 | 9.0192 | 9.0282 |
| (0.5, 0.125, −0.167) | 7.8534 | 8.2029 | 8.2336 | 8.8654 | 9.0195 | 9.0211 |
| (0.375, 0.125, 0.333) | 7.8647 | 8.2050 | 8.2334 | 8.9374 | 8.9886 | 9.0316 |
| (0.375, −0.125, −0.333) | 7.9135 | 8.2192 | 8.2333 | 8.9154 | 8.9981 | 9.0019 |
| (0.25, −0.125, −0.333) | 7.9157 | 8.2277 | 8.2326 | 8.9677 | 9.0138 | 9.0210 |
| (0.375, 0.5, 0.167) | 7.9932 | 8.0901 | 8.1098 | 8.7912 | 8.9516 | 9.0229 |
| (0.25, 0, 0.167) | 7.8826 | 8.2278 | 8.2318 | 8.9426 | 9.0424 | 9.0571 |
| (0.25, 0, 0) | 7.9031 | 8.2213 | 8.2305 | 8.9490 | 9.0324 | 9.0360 |
| (0.375, −0.375, 0) | 7.9863 | 8.1079 | 8.1246 | 8.7931 | 8.9450 | 9.0284 |
| (0.5, 0.375, 0.167) | 7.9835 | 8.0946 | 8.1202 | 8.7931 | 8.9303 | 9.0023 |
| (0.5, 0.375, −0.333) | 7.9502 | 8.1341 | 8.1619 | 8.7940 | 8.9381 | 8.9870 |
| (0.375, 0.5, 0) | 7.9943 | 8.0851 | 8.1039 | 8.7948 | 8.9440 | 9.0300 |
| (0.375, 0.125, 0) | 7.8612 | 8.1977 | 8.2259 | 8.9058 | 8.9959 | 9.0327 |
| (0.5, 0.125, 0.333) | 7.8843 | 8.1953 | 8.2255 | 8.9086 | 8.9946 | 9.0134 |
| (0.375, −0.125, 0) | 7.9095 | 8.2032 | 8.2252 | 8.8716 | 9.0050 | 9.0398 |
| (0.375, −0.375, 0.333) | 7.9580 | 8.1416 | 8.1590 | 8.7979 | 8.9673 | 9.0028 |
| (0.375, −0.125, −0.167) | 7.9222 | 8.2036 | 8.2249 | 8.8991 | 8.9967 | 9.0175 |
| (0.375, 0.125, 0.167) | 7.8570 | 8.1958 | 8.2232 | 8.9310 | 8.9844 | 9.0350 |
| (0.375, 0.5, 0.333) | 7.9784 | 8.1093 | 8.1331 | 8.8002 | 8.9638 | 9.0047 |
| (0.5, 0.125, 0) | 7.8691 | 8.1878 | 8.2217 | 8.8767 | 9.0115 | 9.0187 |
| (0.25, 0.125, 0) | 7.8876 | 8.2083 | 8.2194 | 8.9539 | 9.0112 | 9.0372 |
| (0.25, 0.125, 0.167) | 7.8724 | 8.2093 | 8.2192 | 8.9807 | 9.0046 | 9.0438 |
| (0.5, 0.375, 0.333) | 7.9609 | 8.1183 | 8.1420 | 8.8039 | 8.9421 | 8.9828 |
| (0.5, 0.375, 0.5) | 7.9443 | 8.1379 | 8.1636 | 8.8051 | 8.9464 | 8.9733 |
| (0.5, 0.125, 0.167) | 7.8824 | 8.1845 | 8.2179 | 8.8989 | 8.9980 | 9.0145 |
| (0.375, 0.5, −0.167) | 7.9791 | 8.1010 | 8.1204 | 8.8056 | 8.9457 | 9.0174 |
| (0.25, −0.125, 0.167) | 7.9082 | 8.2093 | 8.2172 | 8.9123 | 9.0297 | 9.0858 |
| (0.25, −0.125, −0.167) | 7.9301 | 8.2136 | 8.2155 | 8.9507 | 9.0099 | 9.0429 |
| (0.25, 0.25, −0.333) | 7.8945 | 8.2044 | 8.2134 | 8.9153 | 9.0230 | 9.0526 |
| (0.375, 0.25, −0.333) | 7.8742 | 8.1878 | 8.2134 | 8.8644 | 9.0004 | 9.0407 |
| (0, 0.5, 0.5) | 7.9372 | 8.1341 | 8.2131 | 9.0696 | 9.0845 | 9.0919 |
| (0.25, 0.25, 0.5) | 7.8955 | 8.2002 | 8.2129 | 8.9324 | 9.0279 | 9.0520 |
| (0.375, −0.375, −0.167) | 7.9729 | 8.1164 | 8.1311 | 8.8108 | 8.9472 | 9.0116 |
| (0.375, 0.5, 0.5) | 7.9621 | 8.1253 | 8.1506 | 8.8133 | 8.9650 | 8.9897 |
| (0.5, 0.25, −0.333) | 7.8973 | 8.1848 | 8.2089 | 8.8353 | 8.9761 | 9.0229 |
| (0.25, −0.25, 0.5) | 7.9029 | 8.1998 | 8.2086 | 8.9198 | 9.0190 | 9.0330 |
| (0.375, 0.25, 0.5) | 7.8930 | 8.1809 | 8.2082 | 8.8773 | 9.0043 | 9.0350 |
| (0.375, 0.5, −0.333) | 7.9623 | 8.1214 | 8.1438 | 8.8150 | 8.9547 | 8.9973 |
| (0.125, 0.125, 0.5) | 7.8885 | 8.1981 | 8.2078 | 9.0577 | 9.0652 | 9.0827 |
| (0.375, −0.25, 0.5) | 7.9113 | 8.2017 | 8.2072 | 8.8556 | 8.9889 | 9.0020 |
| (0.375, −0.25, 0.333) | 7.9176 | 8.1981 | 8.2067 | 8.8299 | 8.9891 | 9.0272 |
| (0.25, −0.125, 0) | 7.9253 | 8.2061 | 8.2061 | 8.9251 | 9.0177 | 9.0721 |
| (0.375, −0.25, 0.167) | 7.9416 | 8.1767 | 8.1896 | 8.8173 | 8.9790 | 9.0490 |
| (0.375, −0.375, 0.5) | 7.9421 | 8.1514 | 8.1666 | 8.8180 | 8.9714 | 8.9833 |
| (0, 0.5, 0.333) | 7.9233 | 8.1080 | 8.2047 | 9.0670 | 9.0811 | 9.0939 |
| (0.5, 0.25, 0.5) | 7.9033 | 8.1818 | 8.2043 | 8.8520 | 8.9791 | 9.0083 |
| (0.125, 0, 0.5) | 7.8751 | 8.2028 | 8.2028 | 9.0575 | 9.0695 | 9.0809 |
| (0.375, −0.375, −0.333) | 7.9499 | 8.1388 | 8.1515 | 8.8238 | 8.9595 | 8.9886 |
| (0.25, −0.25, −0.333) | 7.9151 | 8.1906 | 8.1985 | 8.9300 | 9.0068 | 9.0318 |
| (0.125, 0.125, −0.333) | 7.9044 | 8.1943 | 8.1978 | 9.0378 | 9.0578 | 9.0722 |
| (0.375, 0.25, −0.167) | 7.8839 | 8.1742 | 8.1978 | 8.8605 | 9.0021 | 9.0454 |
| (0.125, 0, −0.333) | 7.9061 | 8.1959 | 8.1977 | 9.0517 | 9.0594 | 9.0690 |
| (0.25, −0.25, 0.333) | 7.9192 | 8.1888 | 8.1976 | 8.8961 | 9.0222 | 9.0566 |
| (0.125, 0.375, 0.5) | 7.9179 | 8.1613 | 8.1974 | 9.0075 | 9.0534 | 9.0874 |
| (0.5, 0.25, −0.167) | 7.9156 | 8.1659 | 8.1924 | 8.8262 | 8.9729 | 9.0384 |
| (0.125, 0.25, 0.5) | 7.9022 | 8.1900 | 8.1961 | 9.0360 | 9.0585 | 9.0830 |
| (0.25, 0.25, −0.167) | 7.8931 | 8.1926 | 8.1959 | 8.9117 | 9.0243 | 9.0491 |
| (0.375, −0.25, 0) | 7.9586 | 8.1591 | 8.1756 | 8.8281 | 8.9688 | 9.0482 |
| (0.25, 0.25, 0.333) | 7.9058 | 8.1859 | 8.1943 | 8.9465 | 9.0352 | 9.0462 |
| (0, 0.375, 0.5) | 7.9291 | 8.1414 | 8.1940 | 9.0766 | 9.0897 | 9.0977 |
| (0.125, −0.125, 0.5) | 7.8709 | 8.1850 | 8.1940 | 9.0513 | 9.0680 | 9.0765 |
| (0.125, 0.375, −0.333) | 7.9219 | 8.1465 | 8.1924 | 8.9965 | 9.0490 | 9.0859 |
| (0.375, 0.375, 0) | 7.9733 | 8.1057 | 8.1268 | 8.8308 | 8.9678 | 9.0500 |
| (0.125, 0.25, −0.333) | 7.9116 | 8.1764 | 8.1912 | 9.0145 | 9.0540 | 9.0768 |
| (0.125, 0.125, 0.333) | 7.8585 | 8.1839 | 8.1909 | 9.0587 | 9.0730 | 9.0899 |
| (0.375, 0.375, −0.167) | 7.9548 | 8.1277 | 8.1496 | 8.8323 | 8.9670 | 9.0421 |
| (0.375, 0.375, 0.167) | 7.9797 | 8.1022 | 8.1253 | 8.8328 | 8.9735 | 9.0429 |
| (0.375, −0.25, −0.333) | 7.9324 | 8.1830 | 8.1900 | 8.8667 | 8.9764 | 9.0020 |
| (0.5, 0.25, 0) | 7.9368 | 8.1443 | 8.1727 | 8.8335 | 8.9697 | 9.0401 |
| (0.125, 0, 0.333) | 7.8595 | 8.1846 | 8.1888 | 9.0486 | 9.0768 | 9.1040 |
| (0.125, −0.125, −0.333) | 7.8954 | 8.1780 | 8.1887 | 9.0485 | 9.0570 | 9.0770 |
| (0.125, 0.375, 0.333) | 7.9199 | 8.1409 | 8.1886 | 9.0130 | 9.0555 | 9.0864 |
| (0.375, 0.25, 0.333) | 7.9151 | 8.1607 | 8.1875 | 8.8860 | 9.0102 | 9.0363 |
| (0.125, 0.5, 0.5) | 7.9360 | 8.1453 | 8.1866 | 8.9976 | 9.0498 | 9.0864 |
| (0.375, 0.375, −0.333) | 7.9416 | 8.1461 | 8.1718 | 8.8377 | 8.9702 | 9.0274 |
| (0.375, 0.375, 0.333) | 7.9681 | 8.1211 | 8.1468 | 8.8379 | 8.9803 | 9.0296 |
| (0, 0.375, 0.333) | 7.9109 | 8.1220 | 8.1844 | 9.0752 | 9.0886 | 9.0982 |
| (0, 0.5, 0.167) | 7.8909 | 8.0572 | 8.1843 | 9.0618 | 9.0745 | 9.0976 |
| (0.125, 0.25, 0.333) | 7.8941 | 8.1725 | 8.1835 | 9.0481 | 9.0639 | 9.0766 |
| (0, 0.375, −0.333) | 7.9210 | 8.1101 | 8.1832 | 9.0720 | 9.0889 | 9.0988 |
| (0.125, 0.5, −0.333) | 7.9336 | 8.1336 | 8.1832 | 8.9933 | 9.0442 | 9.0908 |
| (0.5, 0.25, 0.333) | 7.9291 | 8.1590 | 8.1825 | 8.8582 | 8.9757 | 9.0136 |
| (0.375, 0.375, 0.5) | 7.9486 | 8.1429 | 8.1704 | 8.8415 | 8.9769 | 9.0199 |
| (0.125, 0, −0.167) | 7.9072 | 8.1744 | 8.1788 | 9.0394 | 9.0560 | 9.0764 |
| (0.125, −0.125, 0.333) | 7.8750 | 8.1647 | 8.1788 | 9.0408 | 9.0725 | 9.0911 |
| (0.25, −0.25, −0.167) | 7.9366 | 8.1741 | 8.1777 | 8.9165 | 8.9986 | 9.0548 |
| (0.375, 0.25, 0) | 7.9035 | 8.1546 | 8.1774 | 8.8698 | 9.0055 | 9.0434 |
| (0.25, 0.25, 0) | 7.8869 | 8.1765 | 8.1770 | 8.9250 | 9.0294 | 9.0430 |
| (0.125, 0.5, 0.333) | 7.9465 | 8.1205 | 8.1765 | 8.9979 | 9.0495 | 9.0894 |
| (0.25, −0.25, 0.167) | 7.9431 | 8.1686 | 8.1765 | 8.8855 | 9.0129 | 9.0769 |
| (0.125, 0.125, −0.167) | 7.8948 | 8.1740 | 8.1764 | 9.0230 | 9.0574 | 9.0716 |
| (0.375, −0.25, −0.167) | 7.9560 | 8.1615 | 8.1756 | 8.8515 | 8.9669 | 9.0268 |
| (0.125, 0.375, −0.167) | 7.9121 | 8.1137 | 8.1755 | 8.9928 | 9.0459 | 9.0839 |
| (0.25, 0.25, 0.167) | 7.8936 | 8.1745 | 8.1752 | 8.9430 | 9.0349 | 9.0407 |
| (0.25, 0.375, −0.333) | 7.9380 | 8.1714 | 8.1751 | 8.8992 | 9.0142 | 9.0646 |
| (0.25, 0.375, 0.5) | 7.9518 | 8.1660 | 8.1748 | 8.9037 | 9.0204 | 9.0614 |
| (0.5, 0.25, 0.167) | 7.9446 | 8.1402 | 8.1676 | 8.8489 | 8.9695 | 9.0296 |
| (0.125, −0.25, 0.5) | 7.8717 | 8.1668 | 8.1732 | 9.0272 | 9.0606 | 9.0795 |
| (0.125, 0.25, −0.167) | 7.9054 | 8.1478 | 8.1724 | 9.0034 | 9.0536 | 9.0736 |
| (0, 0.5, 0) | 7.8730 | 8.0301 | 8.1722 | 9.0591 | 9.0712 | 9.0992 |
| (0.375, 0.25, 0.167) | 7.9163 | 8.1479 | 8.1722 | 8.8827 | 9.0088 | 9.0399 |
| (0.125, 0.375, 0.167) | 7.9217 | 8.1053 | 8.1718 | 9.0096 | 9.0519 | 9.0839 |
| (0.125, −0.25, −0.333) | 7.8901 | 8.1581 | 8.1698 | 9.0257 | 9.0508 | 9.0900 |
| (0.125, −0.375, 0.5) | 7.9211 | 8.1507 | 8.1693 | 9.0061 | 9.0524 | 9.0810 |
| (0.125, 0, 0.167) | 7.8774 | 8.1585 | 8.1690 | 9.0415 | 9.0728 | 9.1055 |
| (0.25, −0.375, 0.5) | 7.9398 | 8.1652 | 8.1690 | 8.8950 | 9.0118 | 9.0337 |
| (0.125, −0.125, −0.167) | 7.9056 | 8.1547 | 8.1683 | 9.0388 | 9.0504 | 9.0888 |
| (0.125, 0.5, −0.167) | 7.9405 | 8.0996 | 8.1666 | 8.9923 | 9.0382 | 9.0952 |
| (0.25, −0.25, 0) | 7.9488 | 8.1632 | 8.1666 | 8.8962 | 9.0017 | 9.0759 |
| (0.125, −0.375, −0.333) | 7.9177 | 8.1412 | 8.1662 | 9.0042 | 9.0447 | 9.0917 |
| (0.125, 0.125, 0.167) | 7.8708 | 8.1632 | 8.1647 | 9.0458 | 9.0719 | 9.0802 |
| (0.125, 0, 0) | 7.8918 | 8.1552 | 8.1641 | 9.0383 | 9.0624 | 9.0900 |
| (0.125, 0.25, 0.167) | 7.8830 | 8.1413 | 8.1635 | 9.0365 | 9.0632 | 9.0690 |
| (0.125, 0.375, 0) | 7.9158 | 8.0922 | 8.1635 | 8.9996 | 9.0469 | 9.0826 |
| (0.25, −0.375, −0.333) | 7.9383 | 8.1615 | 8.1618 | 8.9003 | 9.0014 | 9.0402 |
| (0.125, 0.125, 0) | 7.8835 | 8.1561 | 8.1608 | 9.0278 | 9.0639 | 9.0741 |
| (0.125, 0.5, 0.167) | 7.9517 | 8.0827 | 8.1608 | 8.9964 | 9.0432 | 9.0956 |
| (0, 0.375, 0.167) | 7.8863 | 8.0740 | 8.1600 | 9.0691 | 9.0831 | 9.1028 |
| (0, 0.375, −0.167) | 7.8939 | 8.0588 | 8.1596 | 9.0664 | 9.0822 | 9.1036 |
| (0.25, 0.375, −0.167) | 7.9409 | 8.1528 | 8.1582 | 8.8975 | 9.0110 | 9.0693 |
| (0.25, 0.5, 0.5) | 7.9698 | 8.1481 | 8.1578 | 8.8901 | 9.0124 | 9.0474 |
| (0.125, −0.125, 0.167) | 7.8966 | 8.1368 | 8.1574 | 9.0338 | 9.0652 | 9.1031 |
| (0.125, 0.25, 0) | 7.8912 | 8.1298 | 8.1572 | 9.0131 | 9.0575 | 9.0706 |
| (0.125, −0.25, 0.333) | 7.9098 | 8.1435 | 8.1572 | 9.0222 | 9.0619 | 9.0826 |
| (0.25, 0.5, −0.333) | 7.9625 | 8.1510 | 8.1549 | 8.8923 | 9.0039 | 9.0541 |
| (0.125, −0.375, 0.333) | 7.9434 | 8.1249 | 8.1548 | 9.0042 | 9.0517 | 9.0849 |

BoltzTraP2 returned 8.2636 eV for the valence band's top and 8.7594 eV for the conduction band's bottom. Their difference is a gap of 0.496 eV, against 0.171 eV in the run that relaxed the cell, which had rVV10 and other settings, and no Hubbard term. The gap is left as it is, with no hybrid's correction.

A series can swing between its points, so 40 further k-points beside the edges were calculated and kept out of the fit:

| k | V1 calculated | V1 fitted | C1 calculated | C1 fitted |
| --- | --- | --- | --- | --- |
| (0.254, −0.013, 0.493) | 8.2561 | 8.2561 | 8.9672 | 8.9667 |
| (0.23, 0.013, −0.481) | 8.2527 | 8.2529 | 8.9860 | 8.9875 |
| (0.238, 0.036, 0.453) | 8.2533 | 8.2533 | 8.9799 | 8.9816 |
| (0.199, 0.095, −0.462) | 8.2421 | 8.2426 | 9.0059 | 9.0089 |
| (0.254, −0.013, −0.341) | 8.2524 | 8.2524 | 8.9898 | 8.9906 |
| (0.23, 0.013, −0.315) | 8.2476 | 8.2481 | 8.9990 | 8.9994 |
| (0.238, 0.036, −0.38) | 8.2539 | 8.2541 | 8.9898 | 8.9939 |
| (0.199, 0.095, −0.295) | 8.2347 | 8.2356 | 8.9890 | 8.9915 |
| (0.379, −0.013, 0.326) | 8.2569 | 8.2569 | 8.9148 | 8.9154 |
| (0.355, 0.013, 0.352) | 8.2582 | 8.2581 | 8.9307 | 8.9302 |
| (0.363, 0.036, 0.286) | 8.2516 | 8.2516 | 8.9355 | 8.9332 |
| (0.324, 0.095, 0.371) | 8.2484 | 8.2483 | 8.9630 | 8.9556 |
| (0.379, −0.013, 0.493) | 8.2606 | 8.2606 | 8.9351 | 8.9363 |
| (0.355, 0.013, −0.481) | 8.2624 | 8.2623 | 8.9476 | 8.9467 |
| (0.363, 0.036, 0.453) | 8.2598 | 8.2598 | 8.9472 | 8.9422 |
| (0.324, 0.095, −0.462) | 8.2569 | 8.2567 | 8.9425 | 8.9432 |
| (0.379, −0.013, −0.341) | 8.2559 | 8.2559 | 8.9535 | 8.9539 |
| (0.355, 0.013, −0.315) | 8.2581 | 8.2580 | 8.9519 | 8.9555 |
| (0.363, 0.036, −0.38) | 8.2599 | 8.2598 | 8.9438 | 8.9502 |
| (0.324, 0.095, −0.295) | 8.2542 | 8.2540 | 8.9229 | 8.9285 |
| (−0.496, 0.363, −0.007) | 8.1240 | 8.1240 | 8.7874 | 8.7874 |
| (0.48, 0.388, 0.019) | 8.1138 | 8.1138 | 8.7843 | 8.7842 |
| (0.488, 0.411, −0.047) | 8.1112 | 8.1111 | 8.7742 | 8.7741 |
| (0.449, 0.47, 0.038) | 8.0978 | 8.0976 | 8.7695 | 8.7695 |
| (−0.496, 0.488, −0.007) | 8.0949 | 8.0948 | 8.7596 | 8.7596 |
| (0.48, −0.487, 0.019) | 8.0953 | 8.0953 | 8.7599 | 8.7599 |
| (0.488, −0.464, −0.047) | 8.0969 | 8.0969 | 8.7622 | 8.7622 |
| (0.449, −0.405, 0.038) | 8.1121 | 8.1123 | 8.7695 | 8.7697 |
| (−0.496, 0.488, 0.159) | 8.1046 | 8.1046 | 8.7649 | 8.7649 |
| (0.48, −0.487, 0.185) | 8.1094 | 8.1094 | 8.7642 | 8.7643 |
| (0.488, −0.464, 0.12) | 8.1049 | 8.1048 | 8.7620 | 8.7621 |
| (0.449, −0.405, 0.205) | 8.1317 | 8.1318 | 8.7709 | 8.7713 |
| (−0.496, 0.488, 0.326) | 8.1285 | 8.1285 | 8.7763 | 8.7762 |
| (0.48, −0.487, 0.352) | 8.1335 | 8.1334 | 8.7761 | 8.7761 |
| (0.488, −0.464, 0.286) | 8.1285 | 8.1284 | 8.7717 | 8.7718 |
| (0.449, −0.405, 0.371) | 8.1531 | 8.1531 | 8.7846 | 8.7849 |
| (−0.496, 0.488, 0.493) | 8.1430 | 8.1430 | 8.7828 | 8.7828 |
| (0.48, −0.487, −0.481) | 8.1430 | 8.1430 | 8.7834 | 8.7835 |
| (0.488, −0.464, 0.453) | 8.1446 | 8.1446 | 8.7829 | 8.7829 |
| (0.449, −0.405, −0.462) | 8.1531 | 8.1534 | 8.7968 | 8.7968 |

Over all the bands, weighted by how near each level is to its edge, the root mean square miss is 0.9 meV. The series overshoots the calculated edges by 3 meV at most.

### Valleys and band edges

A valley is a minimum of a band's distance from the gap. Minima with a barrier of under 15 meV between them count as one valley, which is placed at a point of symmetry if it holds one, and its depth is that of its lowest point. These lie within 0.3 eV of their edge. Copies are those that symmetry makes, less any that are joined in that way, and more copies or bands hold more carriers at the same energy. Each band here holds one electron to a cell, since the two spins are counted apart.

| Carriers | k | Depth (eV) | Copies | Bands |
| --- | --- | --- | --- | --- |
| holes | (0.5, 0, 0.5) | 0.000 | 1 | 1 |
| holes | (0.278, −0.05, 0.479) | 0.010 | 2 | 1 |
| holes | (0, 0.5, 0.5) | 0.051 | 1 | 1 |
| holes | (0.5, 0.5, 0) | 0.260 | 1 | 1 |
| electrons | (0.5, 0.5, 0) | 0.000 | 1 | 1 |
| electrons | (0.5, 0.5, 0) | 0.151 | 1 | 1 |
| electrons | (0.5, 0.5, 0.5) | 0.194 | 1 | 2 |
| electrons | (0.5, 0, 0.5) | 0.197 | 1 | 1 |

The highest valence band is 0.23 eV wide among the calculated points, and the lowest conduction band 0.35 eV.

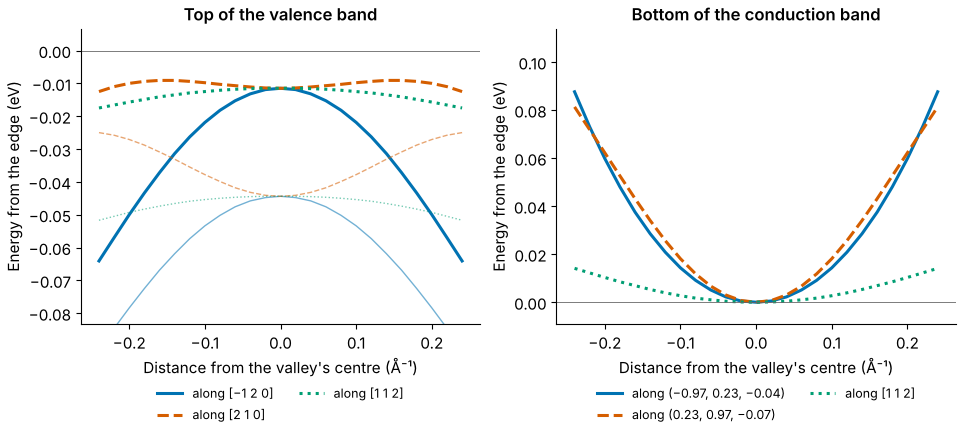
The interpolated bands of CrGaPRu3O9 (S32) near each edge, in r²SCAN+U, along the three principal axes of that side's conductivity. Thick lines are the band at the edge, and thin ones any of the next three that come into view. The two panels have their own scales.

The band at the holes' edge, in eV from that edge, through k = (0.5, 0, 0.5):

| Distance (Å⁻¹) | Along [−1 2 0] | Along [2 1 0] | Along [1 1 2] |
| --- | --- | --- | --- |
| −0.24 | −0.0641 | −0.0125 | −0.0175 |
| −0.22 | −0.0570 | −0.0110 | −0.0166 |
| −0.20 | −0.0500 | −0.0100 | −0.0157 |
| −0.18 | −0.0434 | −0.0094 | −0.0149 |
| −0.16 | −0.0372 | −0.0091 | −0.0141 |
| −0.14 | −0.0314 | −0.0091 | −0.0135 |
| −0.12 | −0.0263 | −0.0094 | −0.0129 |
| −0.10 | −0.0219 | −0.0098 | −0.0125 |
| −0.08 | −0.0182 | −0.0103 | −0.0121 |
| −0.06 | −0.0153 | −0.0107 | −0.0118 |
| −0.04 | −0.0132 | −0.0111 | −0.0116 |
| −0.02 | −0.0119 | −0.0114 | −0.0115 |
| 0.00 | −0.0115 | −0.0115 | −0.0115 |
| 0.02 | −0.0119 | −0.0114 | −0.0115 |
| 0.04 | −0.0132 | −0.0111 | −0.0116 |
| 0.06 | −0.0153 | −0.0107 | −0.0118 |
| 0.08 | −0.0182 | −0.0103 | −0.0121 |
| 0.10 | −0.0219 | −0.0098 | −0.0125 |
| 0.12 | −0.0263 | −0.0094 | −0.0129 |
| 0.14 | −0.0314 | −0.0091 | −0.0135 |
| 0.16 | −0.0372 | −0.0091 | −0.0141 |
| 0.18 | −0.0434 | −0.0094 | −0.0149 |
| 0.20 | −0.0500 | −0.0100 | −0.0157 |
| 0.22 | −0.0570 | −0.0110 | −0.0166 |
| 0.24 | −0.0641 | −0.0125 | −0.0175 |

Its rise is its mean move away from the gap at ±0.04 Å⁻¹, and a parabola has m/mₑ = 3.81 eV Å² × k² over that rise. These masses are the fitted series' at this one point, and the next section's average over all the warm carriers.

| Along | Rise (meV) | Mass (mₑ) |
| --- | --- | --- |
| [−1 2 0] | 1.70 | 3.6 |
| [2 1 0] | −0.40 | bends towards the gap |
| [1 1 2] | 0.10 | flat |

The band at the electrons' edge, in eV from that edge, through k = (0.5, 0.5, 0):

| Distance (Å⁻¹) | Along (−0.97, 0.23, −0.04) | Along (0.23, 0.97, −0.07) | Along [1 1 2] |
| --- | --- | --- | --- |
| −0.24 | 0.0876 | 0.0813 | 0.0141 |
| −0.22 | 0.0730 | 0.0718 | 0.0122 |
| −0.20 | 0.0598 | 0.0622 | 0.0103 |
| −0.18 | 0.0480 | 0.0526 | 0.0085 |
| −0.16 | 0.0375 | 0.0431 | 0.0069 |
| −0.14 | 0.0285 | 0.0340 | 0.0053 |
| −0.12 | 0.0208 | 0.0256 | 0.0039 |
| −0.10 | 0.0143 | 0.0181 | 0.0027 |
| −0.08 | 0.0091 | 0.0118 | 0.0017 |
| −0.06 | 0.0051 | 0.0067 | 0.0010 |
| −0.04 | 0.0022 | 0.0030 | 0.0004 |
| −0.02 | 0.0005 | 0.0007 | 0.0001 |
| 0.00 | 0.0000 | 0.0000 | 0.0000 |
| 0.02 | 0.0005 | 0.0007 | 0.0001 |
| 0.04 | 0.0022 | 0.0030 | 0.0004 |
| 0.06 | 0.0051 | 0.0067 | 0.0010 |
| 0.08 | 0.0091 | 0.0118 | 0.0017 |
| 0.10 | 0.0143 | 0.0181 | 0.0027 |
| 0.12 | 0.0208 | 0.0256 | 0.0039 |
| 0.14 | 0.0285 | 0.0340 | 0.0053 |
| 0.16 | 0.0375 | 0.0431 | 0.0069 |
| 0.18 | 0.0480 | 0.0526 | 0.0085 |
| 0.20 | 0.0598 | 0.0622 | 0.0103 |
| 0.22 | 0.0730 | 0.0718 | 0.0122 |
| 0.24 | 0.0876 | 0.0813 | 0.0141 |

Its rises and masses are found in the same way. A rise that is smaller than the fit's miss gives only a rough mass.

| Along | Rise (meV) | Mass (mₑ) |
| --- | --- | --- |
| (−0.97, 0.23, −0.04) | 2.20 | 2.8 |
| (0.23, 0.97, −0.07) | 3.00 | 2.0 |
| [1 1 2] | 0.40 | 15 |

### Effective masses

The mass that counts for conduction averages over every valley and band that the carriers occupy. With one time τ between collisions, σ = ne²τ/m, so the calculated σ/τ and n give the tensor 1/m without any knowledge of τ.

For holes at 300 K, BoltzTraP2 returned these densities and conductivities, with σ/τ in 10¹⁶ S/(m s):

| Fermi level into the band (eV) | Holes per cm³ | xx | xy | xz | yy | yz | zz |
| --- | --- | --- | --- | --- | --- | --- | --- |
| −0.280 | 1.19×10¹⁶ | 0.0062 | −0.0021 | −0.0001 | 0.0071 | −0.0006 | 0.0014 |
| −0.260 | 2.57×10¹⁶ | 0.0135 | −0.0045 | −0.0002 | 0.0154 | −0.0013 | 0.0029 |
| −0.240 | 5.58×10¹⁶ | 0.0293 | −0.0096 | −0.0004 | 0.0335 | −0.0028 | 0.0064 |
| −0.220 | 1.21×10¹⁷ | 0.0635 | −0.0209 | −0.0008 | 0.0725 | −0.0060 | 0.0138 |
| −0.200 | 2.62×10¹⁷ | 0.1376 | −0.0453 | −0.0017 | 0.1572 | −0.0130 | 0.0299 |
| −0.180 | 5.68×10¹⁷ | 0.2981 | −0.0982 | −0.0037 | 0.3406 | −0.0282 | 0.0648 |
| −0.160 | 1.23×10¹⁸ | 0.6460 | −0.2128 | −0.0081 | 0.7380 | −0.0611 | 0.1405 |
| −0.140 | 2.66×10¹⁸ | 1.3991 | −0.4608 | −0.0176 | 1.5981 | −0.1322 | 0.3042 |
| −0.120 | 5.77×10¹⁸ | 3.0270 | −0.9965 | −0.0383 | 3.4564 | −0.2856 | 0.6579 |
| −0.100 | 1.25×10¹⁹ | 6.5350 | −2.1493 | −0.0836 | 7.4558 | −0.6151 | 1.4194 |
| −0.080 | 2.68×10¹⁹ | 14.0433 | −4.6092 | −0.1835 | 15.9942 | −1.3147 | 3.0455 |
| −0.060 | 5.70×10¹⁹ | 29.8878 | −9.7670 | −0.4080 | 33.9149 | −2.7665 | 6.4606 |

Between those rows, the 1.0×10¹⁷ holes per cm³ of a net doping of 10¹⁷ have this σ/τ, in the same unit:

```
    0.054324    -0.017898    -0.000682
   -0.017898     0.062073    -0.005137
   -0.000682    -0.005137     0.011815
```

Dividing by ne²/mₑ = 0.2915, also in that unit, gives 1/m in 1/mₑ:

```
    0.18634    -0.06139    -0.00234
   -0.06139     0.21292    -0.01762
   -0.00234    -0.01762     0.04053
```

Its principal masses are 3.8 along [−1 2 0], 7.2 along [2 1 0] and 26 along [1 1 2]. The conductivity mass of grains side by side is their harmonic mean, 6.82 mₑ. The Fermi level lies 0.224 eV from the edge, inside the gap, where one parabolic band of free electrons would hold 4.33×10¹⁵ per cm³. The density-of-states mass is therefore (1.03×10¹⁷/4.33×10¹⁵)^(2/3) = 8.30 mₑ.

With four different tenths of the k-points left out of the fit, though never the two at the edges, the conductivity mass is 6.819, 6.828, 6.818 and 6.823. Its largest change, 0.0062 mₑ, is taken as the error from the sampling.

For electrons at 300 K, BoltzTraP2 returned these densities and conductivities, with σ/τ in 10¹⁶ S/(m s):

| Fermi level into the band (eV) | Electrons per cm³ | xx | xy | xz | yy | yz | zz |
| --- | --- | --- | --- | --- | --- | --- | --- |
| −0.236 | 1.39×10¹⁶ | 0.0143 | −0.0007 | 0.0004 | 0.0115 | −0.0008 | 0.0013 |
| −0.216 | 3.01×10¹⁶ | 0.0310 | −0.0014 | 0.0008 | 0.0250 | −0.0017 | 0.0029 |
| −0.196 | 6.53×10¹⁶ | 0.0672 | −0.0031 | 0.0017 | 0.0542 | −0.0036 | 0.0063 |
| −0.176 | 1.41×10¹⁷ | 0.1457 | −0.0067 | 0.0037 | 0.1174 | −0.0078 | 0.0136 |
| −0.156 | 3.06×10¹⁷ | 0.3157 | −0.0145 | 0.0079 | 0.2543 | −0.0169 | 0.0294 |
| −0.136 | 6.64×10¹⁷ | 0.6836 | −0.0315 | 0.0172 | 0.5506 | −0.0366 | 0.0636 |
| −0.116 | 1.44×10¹⁸ | 1.4786 | −0.0683 | 0.0370 | 1.1901 | −0.0791 | 0.1375 |
| −0.096 | 3.10×10¹⁸ | 3.1899 | −0.1479 | 0.0792 | 2.5642 | −0.1701 | 0.2960 |
| −0.076 | 6.65×10¹⁸ | 6.8446 | −0.3200 | 0.1671 | 5.4872 | −0.3625 | 0.6321 |
| −0.056 | 1.41×10¹⁹ | 14.5232 | −0.6903 | 0.3422 | 11.5769 | −0.7588 | 1.3286 |
| −0.036 | 2.93×10¹⁹ | 30.1412 | −1.4805 | 0.6601 | 23.7494 | −1.5320 | 2.7056 |
| −0.016 | 5.87×10¹⁹ | 60.0897 | −3.1323 | 1.1385 | 46.3020 | −2.9016 | 5.2104 |

Between those rows, the 1.0×10¹⁷ electrons per cm³ of a net doping of 10¹⁷ have this σ/τ, in the same unit:

```
    0.106586    -0.004909     0.002682
   -0.004909     0.085876    -0.005715
    0.002682    -0.005715     0.009928
```

Dividing by ne²/mₑ = 0.2915, also in that unit, gives 1/m in 1/mₑ:

```
    0.36562    -0.01684     0.00920
   -0.01684     0.29458    -0.01960
    0.00920    -0.01960     0.03405
```

Its principal masses are 2.7 along (0.97, −0.23, 0.04), 3.4 along (0.23, 0.97, −0.07) and over 30 along [1 1 2]. The conductivity mass of grains side by side is their harmonic mean, 4.32 mₑ. The Fermi level lies 0.184 eV from the edge, inside the gap, where one parabolic band of free electrons would hold 2.04×10¹⁶ per cm³. The density-of-states mass is therefore (1.03×10¹⁷/2.04×10¹⁶)^(2/3) = 2.95 mₑ.

With four different tenths of the k-points left out of the fit, though never the two at the edges, the conductivity mass is 4.332, 4.320, 4.332 and 4.343. Its largest change, 0.021 mₑ, is taken as the error from the sampling. BoltzTraP2's four fits and sums, for both carriers, took 27 s on 4 CPUs (AMD EPYC).

Hotter carriers reach further from the edge, where a band is no longer a parabola and other valleys begin:

| Carriers | T (K) | Lightest | Middle | Heaviest | Conductivity mass | Density-of-states mass |
| --- | --- | --- | --- | --- | --- | --- |
| holes | 300 | 3.80 | 7.22 | 26.2 | 6.82 | 8.30 |
| holes | 600 | 5.92 | 9.99 | over 30 | 10.1 | 7.69 |
| holes | 900 | 8.39 | 13.5 | over 30 | 13.9 | 6.90 |
| electrons | 300 | 2.70 | 3.43 | over 30 | 4.32 | 2.95 |
| electrons | 600 | 3.23 | 5.93 | over 30 | 6.01 | 3.14 |
| electrons | 900 | 4.37 | 9.83 | over 30 | 8.69 | 3.51 |

### The undoped crystal

A band holds carriers as N = 2(m kT/2πħ²)^(3/2) levels at its edge would, with m the density-of-states mass above. Heat then excites nᵢ = √(N_c N_v) exp(−E_g/2kT) of each kind. The gap is 0.496 eV, as these bands have it, and is kept at its value for atoms at rest.

| T (K) | N_c (per cm³) | N_v (per cm³) | E_g/2kT | nᵢ (per cm³) | Fermi level above the valence top (eV) |
| --- | --- | --- | --- | --- | --- |
| 300 | 1.27×10²⁰ | 6.00×10²⁰ | 9.59 | 1.89×10¹⁶ | 0.268 |
| 600 | 3.95×10²⁰ | 1.51×10²¹ | 4.80 | 6.40×10¹⁸ | 0.283 |
| 900 | 8.57×10²⁰ | 2.37×10²¹ | 3.20 | 5.82×10¹⁹ | 0.287 |

### Limits

A mass's error bar is its largest change when a tenth of the k-points is left out of the fit. That covers the sampling alone, and not the functional or the model. Spin–orbit coupling is left out of S32, though heavy elements make up much of a band edge in the run that relaxed the cell, so that side's mass is uncertain. Any open shell's filling is the one in which the run settled, and wasn't compared with others. No Boltzmann mobility is given. Moments that heat has disordered would scatter the carriers and change their bands, which this calculation leaves out. Whether the crystal can be doped is a question for its defects.

## Thermoelectric transport in CrGaPRu3O9 (S32)

The bands are VASP's, in r²SCAN, with a Hubbard U where the polymorph has one.

The values are those of state S32, which stands for the polymorph. The bands, and any rates of scattering, are those of the calculation of the carriers.

### From the bands alone

The Seebeck coefficient S is the mean entropy that a carrier takes with it, over its charge. It depends on how the time between collisions changes with energy, and not on its size, so with few carriers, all of one kind, the bands nearly settle it. Rigid bands are filled to each doping. Two simple models show how much it hangs on the scattering: one time for all carriers, and a rate in proportion to the density of states, as sound waves give. σ/τ is the conductivity for each second of that one time. A mean S is tr(σS)/tr σ, in which each direction counts by its conductivity, so off-diagonal terms can put it outside the three entries shown. The second model's rate can turn the sign of S, which is that model's doing and no prediction. Where heat excites about as many carriers as the doping gives, electrons and holes cancel in S, which then hangs on the gap and on the ratio of their times.

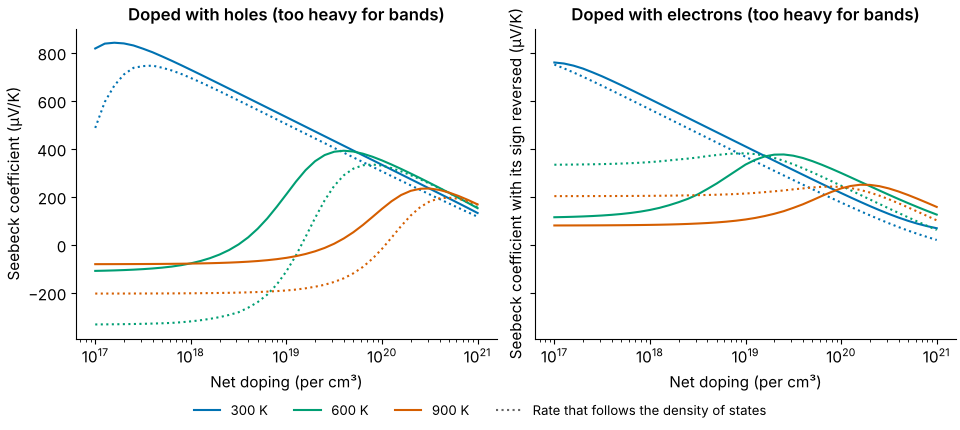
The Seebeck coefficient of CrGaPRu3O9 (S32) from its bands alone, for grains side by side. Solid lines give every carrier the same time between collisions, and dotted ones a rate of scattering in proportion to the density of states. Where the carriers are too heavy for bands, the values are only formal.

With holes, which are too heavy for band transport, so that these are formal values, BoltzTraP2's sums give the following, with S in μV/K:

| T (K) | Net doping per cm³ | Fermi level into the band (eV) | S xx | S yy | S zz | Mean S | Mean S in the second model | σ/τ (S/(m s)) |
| --- | --- | --- | --- | --- | --- | --- | --- | --- |
| 300 | 10¹⁷ | −0.224 | +793 | +815 | +874 | +818 | +487 | 4.52×10¹⁴ |
| 300 | 3×10¹⁷ | −0.196 | +829 | +812 | +833 | +820 | +744 | 1.25×10¹⁵ |
| 300 | 10¹⁸ | −0.165 | +743 | +720 | +736 | +729 | +695 | 4.13×10¹⁵ |
| 300 | 3×10¹⁸ | −0.137 | +649 | +627 | +642 | +636 | +606 | 1.24×10¹⁶ |
| 300 | 10¹⁹ | −0.106 | +546 | +523 | +538 | +532 | +503 | 4.13×10¹⁶ |
| 300 | 3×10¹⁹ | −0.077 | +451 | +428 | +444 | +437 | +408 | 1.24×10¹⁷ |
| 300 | 10²⁰ | −0.045 | +347 | +324 | +341 | +333 | +306 | 4.09×10¹⁷ |
| 300 | 3×10²⁰ | −0.013 | +252 | +229 | +248 | +238 | +214 | 1.20×10¹⁸ |
| 300 | 10²¹ | +0.028 | +144 | +122 | +151 | +133 | +117 | 3.66×10¹⁸ |
| 600 | 10¹⁷ | −0.282 | −206 | −34 | +151 | −108 | −331 | 4.78×10¹⁶ |
| 600 | 3×10¹⁷ | −0.281 | −200 | −27 | +158 | −102 | −329 | 4.76×10¹⁶ |
| 600 | 10¹⁸ | −0.279 | −177 | −3 | +183 | −77 | −319 | 4.70×10¹⁶ |
| 600 | 3×10¹⁸ | −0.271 | −109 | +67 | +248 | −4 | −283 | 4.63×10¹⁶ |
| 600 | 10¹⁹ | −0.245 | +121 | +258 | +390 | +211 | −110 | 5.14×10¹⁶ |
| 600 | 3×10¹⁹ | −0.200 | +362 | +392 | +446 | +386 | +235 | 9.34×10¹⁶ |
| 600 | 10²⁰ | −0.139 | +355 | +344 | +375 | +352 | +330 | 2.80×10¹⁷ |
| 600 | 3×10²⁰ | −0.080 | +269 | +253 | +282 | +262 | +259 | 8.10×10¹⁷ |
| 600 | 10²¹ | −0.007 | +159 | +143 | +174 | +153 | +156 | 2.44×10¹⁸ |
| 900 | 10¹⁷ | −0.288 | −159 | −6 | +121 | −80 | −203 | 3.02×10¹⁷ |
| 900 | 3×10¹⁷ | −0.288 | −158 | −5 | +122 | −80 | −203 | 3.02×10¹⁷ |
| 900 | 10¹⁸ | −0.287 | −156 | −4 | +124 | −78 | −202 | 3.02×10¹⁷ |
| 900 | 3×10¹⁸ | −0.286 | −152 | +2 | +129 | −73 | −199 | 3.01×10¹⁷ |
| 900 | 10¹⁹ | −0.281 | −135 | +20 | +147 | −54 | −190 | 2.97×10¹⁷ |
| 900 | 3×10¹⁹ | −0.268 | −84 | +71 | +193 | +1 | −157 | 2.95×10¹⁷ |
| 900 | 10²⁰ | −0.226 | +82 | +193 | +279 | +150 | −16 | 3.39×10¹⁷ |
| 900 | 3×10²⁰ | −0.153 | +219 | +240 | +279 | +235 | +177 | 6.43×10¹⁷ |
| 900 | 10²¹ | −0.051 | +170 | +163 | +190 | +169 | +168 | 1.80×10¹⁸ |

With four different tenths of the k-points left out of the fit, the mean S at 300 K and 10¹⁹ holes per cm³ is +531.8, +531.3, +531.7 and +531.7.

With electrons, which are too heavy for band transport, so that these are formal values, BoltzTraP2's sums give the following, with S in μV/K:

| T (K) | Net doping per cm³ | Fermi level into the band (eV) | S xx | S yy | S zz | Mean S | Mean S in the second model | σ/τ (S/(m s)) |
| --- | --- | --- | --- | --- | --- | --- | --- | --- |
| 300 | 10¹⁷ | −0.184 | −787 | −736 | −699 | −760 | −751 | 6.89×10¹⁴ |
| 300 | 3×10¹⁷ | −0.156 | −726 | −687 | −678 | −706 | −667 | 1.97×10¹⁵ |
| 300 | 10¹⁸ | −0.125 | −626 | −588 | −584 | −607 | −564 | 6.52×10¹⁵ |
| 300 | 3×10¹⁸ | −0.097 | −532 | −494 | −490 | −513 | −470 | 1.95×10¹⁶ |
| 300 | 10¹⁹ | −0.065 | −429 | −391 | −387 | −410 | −367 | 6.49×10¹⁶ |
| 300 | 3×10¹⁹ | −0.035 | −335 | −296 | −294 | −316 | −274 | 1.93×10¹⁷ |
| 300 | 10²⁰ | +0.001 | −234 | −195 | −198 | −216 | −176 | 6.22×10¹⁷ |
| 300 | 3×10²⁰ | +0.043 | −149 | −106 | −124 | −132 | −94 | 1.70×10¹⁸ |
| 300 | 10²¹ | +0.116 | −83 | −39 | −67 | −69 | −20 | 4.45×10¹⁸ |
| 600 | 10¹⁷ | −0.213 | −212 | −41 | +144 | −115 | −334 | 4.80×10¹⁶ |
| 600 | 3×10¹⁷ | −0.212 | −218 | −48 | +137 | −122 | −336 | 4.82×10¹⁶ |
| 600 | 10¹⁸ | −0.209 | −238 | −72 | +111 | −145 | −345 | 4.90×10¹⁶ |
| 600 | 3×10¹⁸ | −0.201 | −288 | −135 | +37 | −206 | −363 | 5.20×10¹⁶ |
| 600 | 10¹⁹ | −0.176 | −385 | −279 | −176 | −334 | −381 | 6.99×10¹⁶ |
| 600 | 3×10¹⁹ | −0.130 | −397 | −337 | −328 | −373 | −339 | 1.49×10¹⁷ |
| 600 | 10²⁰ | −0.067 | −316 | −269 | −290 | −299 | −246 | 4.58×10¹⁷ |
| 600 | 3×10²⁰ | −0.002 | −228 | −182 | −210 | −213 | −156 | 1.29×10¹⁸ |
| 600 | 10²¹ | +0.084 | −137 | −98 | −130 | −126 | −62 | 3.57×10¹⁸ |
| 900 | 10¹⁷ | −0.208 | −159 | −7 | +121 | −81 | −203 | 3.02×10¹⁷ |
| 900 | 3×10¹⁷ | −0.208 | −159 | −7 | +120 | −81 | −203 | 3.03×10¹⁷ |
| 900 | 10¹⁸ | −0.207 | −161 | −9 | +118 | −83 | −204 | 3.03×10¹⁷ |
| 900 | 3×10¹⁸ | −0.206 | −166 | −14 | +113 | −89 | −207 | 3.04×10¹⁷ |
| 900 | 10¹⁹ | −0.201 | −180 | −32 | +94 | −106 | −214 | 3.09×10¹⁷ |
| 900 | 3×10¹⁹ | −0.188 | −216 | −80 | +36 | −151 | −230 | 3.29×10¹⁷ |
| 900 | 10²⁰ | −0.145 | −272 | −184 | −125 | −235 | −241 | 4.54×10¹⁷ |
| 900 | 3×10²⁰ | −0.071 | −252 | −208 | −224 | −237 | −193 | 9.70×10¹⁷ |
| 900 | 10²¹ | +0.035 | −165 | −137 | −177 | −158 | −102 | 2.67×10¹⁸ |

With four different tenths of the k-points left out of the fit, the mean S at 300 K and 10¹⁹ electrons per cm³ is −410.1, −409.8, −410.1 and −410.5.

### Limits

The error bar on a Seebeck coefficient from the bands alone is its largest change when a tenth of the k-points is left out of the fit. That covers the sampling alone, and not the functional or the model. Spin–orbit coupling is left out of S32, though heavy elements make up much of a band edge in the run that relaxed the cell, so that side's mass is uncertain. U − J is 2.3 eV on Cr d, as fixed by matching HSE06's moment in this compound; 1.2 eV on Ru d, as fixed by matching half of HSE06's gap in this compound. The moments were started parallel, which needn't be the lowest order, and the cell ended with 8.0 μB. That state is kept at every temperature. That parts the two spins' edges by 9 meV for holes and 151 meV for electrons. Once heat disorders the moments both spins would count alike, which can double a band's effective density of states and add up to (k/e) ln 2 to the size of its Seebeck coefficient. Any open shell's filling is the one in which the run settled, and wasn't compared with others. No power factor is given. Moments that heat has disordered would scatter the carriers and change their bands, which this calculation leaves out. The holes are so heavy that they may hop, and the Seebeck coefficient of a band then doesn't apply. The electrons are so heavy that they may hop, and the Seebeck coefficient of a band then doesn't apply. The bands are taken as rigid, and as they are at 0 K. Whether the crystal can be doped so far, or survives these temperatures, isn't decided here.
